# Simulated properties of MnVFeCl8, polymorph F2

The nominal charges in MnVFeCl8 are Mn +2, V +4, Fe +2 and Cl -1. A structure search gave the polymorphs and their orderings their names. “The learned potential” is the interatomic potential of that search. Our DFT code, like VASP, is a plane-wave DFT code. r²SCAN+EpsX is a hybrid whose share of exact exchange is set by the crystal's calculated ε∞. These logs supplement a report on the compound, whose other calculations supply the inputs that aren't derived here.

F2-13, an ordering of polymorph F2, as relaxed in r²SCAN+rVV10 with no U, in fractional coordinates:
P1; a 7.980, b 10.655, c 12.720, α 106.3, β 97.3, γ 98.3
Mn 0.305 0.875 0.930
Mn 0.195 0.626 0.070
Mn 0.801 0.376 0.931
Mn 0.699 0.123 0.068
V 0.065 0.374 0.194
V 0.433 0.126 0.806
V 0.316 0.376 0.437
V 0.818 0.875 0.442
Fe 0.178 0.131 0.564
Fe 0.570 0.874 0.196
Fe 0.929 0.627 0.805
Fe 0.688 0.619 0.557
Cl 0.475 0.120 0.627
Cl 0.137 0.131 0.744
Cl 0.020 0.378 0.372
Cl 0.124 0.608 0.247
Cl 0.113 0.887 0.491
Cl 0.361 0.369 0.259
Cl 0.491 0.359 0.873
Cl 0.375 0.892 0.753
Cl 0.758 0.634 0.387
Cl 0.740 0.863 0.610
Cl 0.118 0.375 0.009
Cl 0.763 0.374 0.129
Cl 0.008 0.141 0.126
Cl 0.385 0.611 0.510
Cl 0.381 0.126 0.991
Cl 0.736 0.125 0.870
Cl 0.982 0.622 0.626
Cl 0.642 0.634 0.744
Cl 0.523 0.880 0.375
Cl 0.620 0.107 0.245
Cl 0.620 0.386 0.495
Cl 0.858 0.867 0.256
Cl 0.997 0.861 0.875
Cl 0.879 0.394 0.754
Cl 0.261 0.139 0.391
Cl 0.242 0.366 0.613
Cl 0.620 0.874 0.007
Cl 0.264 0.876 0.131
Cl 0.503 0.640 0.125
Cl 0.883 0.116 0.506
Cl 0.879 0.626 0.993
Cl 0.236 0.625 0.870
Mn has 6 Cl at 2.44–2.61 Å; V has 6 Cl at 2.33–2.45 Å; Fe has 6 Cl at 2.34–2.48 Å.
By those neighbours, the Mn polyhedra share edges with one another and form chains; the V polyhedra share edges with one another and form isolated groups; the Fe polyhedra share edges with one another and form isolated groups. All the bonds between cations and anions together form sheets.

F2-1, one ordering of polymorph F2, as relaxed in r²SCAN+rVV10 with no U, in fractional coordinates:
P-1; a 6.169, b 7.125, c 12.182, α 90.3, β 99.9, γ 106.5
Mn 2i 0.247 0.429 0.069
V 2i 0.245 0.692 0.806
Fe 2i 0.744 0.052 0.437
Cl 2i 0.973 0.357 0.373
Cl 2i 0.526 0.007 0.256
Cl 2i 0.486 0.517 0.754
Cl 2i 0.512 0.230 0.507
Cl 2i 0.979 0.136 0.125
Cl 2i 0.008 0.122 0.611
Cl 2i 0.484 0.743 0.992
Cl 2i 0.008 0.388 0.870
Mn has 6 Cl at 2.43–2.59 Å; V has 6 Cl at 2.33–2.46 Å; Fe has 6 Cl at 2.35–2.44 Å.
By those neighbours, the Mn polyhedra share edges with one another and form chains; no two V share an anion; the Fe polyhedra share edges with one another and form chains. All the bonds between cations and anions together form sheets.

A calculation below may use another cell or other axes, or relax the structure again.

## Magnetism of MnVFeCl8, polymorph F2

These runs look for the magnetic ground state. They fix a Hubbard U, try several fillings of the open shells, and go on to compare spin orders where there are any to compare.

Starting structure, polymorph F2 (state F2-1), as r²SCAN+rVV10 relaxed it
atoms  volume (Å³ an atom)
22     22.945

Our DFT code, linear response in r²SCAN+U, polymorph F2, in a first state, with U in = Fe 4.0 eV, Mn 4.0 eV, V 4.0 eV, cell repeated 2×1×1
Crystal: 44 atoms, lattice volume = 1009.593 Å³
V (atom 16 and its equivalents): n₀ = 3.2773, χ₀ = -0.2868 eV⁻¹, χ = -0.1310 eV⁻¹, U = 4.147 eV
Mn (atom 18 and its equivalents): n₀ = 5.2149, χ₀ = -0.0493 eV⁻¹, χ = -0.0433 eV⁻¹, U = 2.818 eV
Fe (atom 20 and its equivalents): n₀ = 5.8388, χ₀ = -0.2498 eV⁻¹, χ = -0.1253 eV⁻¹, U = 3.977 eV

Our DFT code, linear response in r²SCAN+U, polymorph F2, in the lowest state of the search below, with U in = Fe 3.98 eV, Mn 2.82 eV, V 4.15 eV, cell repeated 2×1×1
Crystal: 44 atoms, lattice volume = 1009.593 Å³
V (atom 16 and its equivalents): n₀ = 3.2714, χ₀ = -0.2853 eV⁻¹, χ = -0.1307 eV⁻¹, U = 4.146 eV
Mn (atom 18 and its equivalents): n₀ = 5.2377, χ₀ = -0.0572 eV⁻¹, χ = -0.0489 eV⁻¹, U = 2.977 eV
Fe (atom 20 and its equivalents): n₀ = 5.8394, χ₀ = -0.2501 eV⁻¹, χ = -0.1254 eV⁻¹, U = 3.978 eV

U by element, polymorph F2. The U used comes from the state before the last search, as the mean over that element's sites, and the last column is how far it moves when recalculated in that search's lowest state
element  U used (eV)  from             change (eV)
Fe       3.98         linear response  0.0
Mn       2.82         linear response  0.16
V        4.15         linear response  0.0

Occupation-matrix control in r²SCAN+U, polymorph F2, V with 2 electrons: 12 of 12 starts converged (the shell has 10 high-spin fillings), and the lowest 10 are listed
start               above lowest (eV an ion)  gap (eV)  moments (μB)
↑ x2-y2 xy, ↓ none  0.0000                    1.90      Cl |m| 0.00 to 0.20 V +1.80,+1.80 Mn +4.44,+4.44 Fe +4.09,+4.09
↑ xz yz, ↓ none     0.0004                    1.89      Cl |m| 0.00 to 0.20 V +1.80,+1.80 Mn +4.44,+4.44 Fe +4.09,+4.09
↑ xz xy, ↓ none     0.0673                    1.90      Cl |m| 0.00 to 0.20 V +1.79,+1.79 Mn +4.44,+4.44 Fe +4.09,+4.09
↑ z2 yz, ↓ none     0.2366                    1.61      Cl |m| 0.02 to 0.20 V +1.78,+1.78 Mn +4.44,+4.44 Fe +4.08,+4.08
↑ yz xy, ↓ none     0.2367                    1.61      Cl |m| 0.02 to 0.20 V +1.78,+1.78 Mn +4.44,+4.44 Fe +4.08,+4.08
↑ yz, ↓ yz          0.6366                    1.88      Cl |m| 0.03 to 0.20 V +0.01,+0.01 Mn +4.44,+4.44 Fe +4.08,+4.08
↑ z2 xy, ↓ none     1.4029                    1.25      Cl |m| 0.02 to 0.20 V +1.71,+1.71 Mn +4.44,+4.44 Fe +4.08,+4.08
↑ yz x2-y2, ↓ none  1.4475                    1.20      Cl |m| 0.01 to 0.20 V +1.71,+1.71 Mn +4.44,+4.44 Fe +4.08,+4.08
↑ z2 xz, ↓ none     1.4906                    0.85      Cl |m| 0.04 to 0.20 V +1.70,+1.70 Mn +4.44,+4.44 Fe +4.09,+4.09
↑ xz x2-y2, ↓ none  1.4906                    0.85      Cl |m| 0.04 to 0.20 V +1.70,+1.70 Mn +4.44,+4.44 Fe +4.09,+4.09

Occupation-matrix control in r²SCAN+U, polymorph F2, Mn with 5 electrons: 5 of 5 starts converged (the shell has 1 high-spin filling), and the lowest 5 are listed
start                        above lowest (eV an ion)  gap (eV)  moments (μB)
↑ z2 xz yz x2-y2 xy, ↓ none  0.0000                    1.90      Cl |m| 0.00 to 0.20 V +1.80,+1.80 Mn +4.44,+4.44 Fe +4.09,+4.09
↑ z2 xz yz xy, ↓ yz          2.3636                    0.94      Cl |m| 0.00 to 0.20 V +1.80,+1.80 Mn +2.77,+2.77 Fe +4.09,+4.09
↑ z2 xz yz xy, ↓ xz          2.3767                    1.02      Cl |m| 0.01 to 0.20 V +1.80,+1.80 Mn +2.77,+2.77 Fe +4.09,+4.09
↑ xz yz xy, ↓ xz yz          3.4102                    1.41      Cl |m| 0.01 to 0.20 V +1.79,+1.79 Mn +0.93,+0.93 Fe +4.09,+4.09
↑ xz yz xy, ↓ xz xy          3.4793                    1.38      Cl |m| 0.00 to 0.20 V +1.79,+1.79 Mn +0.94,+0.94 Fe +4.09,+4.09

Occupation-matrix control in r²SCAN+U, polymorph F2, Fe with 6 electrons: 9 of 9 starts converged (the shell has 5 high-spin fillings), and the lowest 9 are listed
start                         above lowest (eV an ion)  gap (eV)  moments (μB)
↑ z2 xz yz x2-y2 xy, ↓ x2-y2  0.0000                    1.90      Cl |m| 0.00 to 0.20 V +1.80,+1.80 Mn +4.44,+4.44 Fe +4.09,+4.09
↑ z2 xz yz x2-y2 xy, ↓ z2     0.0000                    1.90      Cl |m| 0.00 to 0.20 V +1.80,+1.80 Mn +4.44,+4.44 Fe +4.09,+4.09
↑ z2 xz yz x2-y2 xy, ↓ xz     0.8349                    0.04      Cl |m| 0.00 to 0.19 V +1.79,+1.79 Mn +4.43,+4.43 Fe +3.30,+3.30
↑ z2 xz yz x2-y2 xy, ↓ xy     0.8484                    0.00      Cl |m| 0.01 to 0.16 V +1.79,+1.79 Mn +4.42,+4.42 Fe +3.32,+3.32
↑ z2 xz yz x2-y2 xy, ↓ yz     0.8931                    0.00      Cl |m| 0.01 to 0.10 V +1.80,+1.80 Mn +4.43,+4.43 Fe +3.31,+3.31
↑ xz x2-y2 xy, ↓ xz x2-y2 xy  1.5638                    1.20      V +1.79,+1.80 Mn +4.44,+4.44 Fe +1.31,-1.26
↑ xz yz xy, ↓ xz yz xy        1.5658                    1.15      Cl |m| 0.00 to 0.13 V +1.79,+1.79 Mn +4.44,+4.44 Fe -1.29,-1.29
↑ xz yz x2-y2 xy, ↓ yz xy     1.8649                    0.71      Cl |m| 0.00 to 0.14 V +1.80,+1.80 Mn +4.44,+4.44 Fe +1.43,+1.43
↑ xz yz x2-y2 xy, ↓ xz xy     1.8723                    0.87      Cl |m| 0.00 to 0.13 V +1.80,+1.80 Mn +4.44,+4.44 Fe +1.40,+1.40

U-ramping in r²SCAN+U, polymorph F2
share of U  E (eV)        gap (eV)
0           -39981.3216   0.246
0.1         -39980.4585   0.495
0.2         -39979.61035  0.717
0.4         -39977.95556  1.083
0.6         -39976.35303  1.417
0.8         -39974.80014  1.712
1           -39973.29474  1.896

The routes to the ground state at that U, polymorph F2. Each is named for its start, which the run is free to leave. The fillings tried have the nominal charge's count of electrons, or one within an electron of it. Where none of them beat the state that the search began with, an element's lowest filling is that state's
route                          E (eV)        gap (eV)  moments (μB)
lowest of all                  -39973.32704  1.911     Cl |m| 0.00 to 0.20 V +1.80,+1.80 Mn +4.44,+4.44 Fe -4.08,-4.08
each element's lowest filling  -39973.29482  1.897     Cl |m| 0.00 to 0.20 V +1.80,+1.80 Mn +4.44,+4.44 Fe +4.09,+4.09
Our code's search              -39973.32704  1.911     Cl |m| 0.00 to 0.20 V +1.80,+1.80 Mn +4.44,+4.44 Fe -4.08,-4.08
U-ramping                      -39973.29474  1.896     Cl |m| 0.00 to 0.20 V +1.80,+1.80 Mn +4.44,+4.44 Fe +4.09,+4.09

Unlike fillings after relaxation of the cell and atoms in r²SCAN+U+D4, polymorph F2. The spin orders are calculated on filling 1
state                      atoms  volume (Å³ an atom)  space group  E (eV)        gap (eV)  moments (μB)
filling 1                  22     23.936               P-1          -39975.39223  1.974     Cl |m| 0.00 to 0.20 V +1.82,+1.82 Mn +4.48,+4.48 Fe +4.10,+4.10
filling 2 (stopped short)  22     22.945               P1           -39975.11323  1.939     Cl |m| 0.00 to 0.20 V +1.78,+1.80 Mn +4.44,+4.43 Fe +4.08,+4.08
filling 3                  22     23.876               P-1          -39974.10032  1.991     Cl |m| 0.02 to 0.20 V +0.00,+0.00 Mn +4.47,+4.47 Fe +4.10,+4.10

The same in HSE06+D4, polymorph F2
state      E (eV)        gap (eV)  moments (μB)
filling 1  -39893.10124  2.216     Cl |m| 0.02 to 0.21 V +1.76,+1.76 Mn +4.46,+4.46 Fe +4.11,+4.11
filling 3  -39892.08812  2.09      Cl |m| 0.03 to 0.21 V +0.01,+0.01 Mn +4.46,+4.46 Fe +4.11,+4.11

The primitive cell to which the supercells and wavevectors below refer, and its spins, polymorph F2
a =   6.2568  -0.0148  -0.0098  (Å; length 6.257)
b =  -2.0341   6.9499   0.0039  (Å; length 7.241)
c =  -2.1375  -0.6771  12.1217  (Å; length 12.327)
element  fractional position   moment (μB)
V        0.2473 0.6945 0.8061  +1.82
V        0.7532 0.3061 0.1934  +1.82
Mn       0.2461 0.4275 0.0693  +4.48
Mn       0.7544 0.5731 0.9302  +4.48
Fe       0.7456 0.0552 0.4382  +4.10
Fe       0.2547 0.9451 0.5613  +4.10

Collinear spin orders in r²SCAN+U, polymorph F2: the lowest 14 of 47, each against parallel spins in its own supercell (rows of the matrix on the primitive cell)
supercell    spins         above parallel (meV a primitive cell)  gap (eV)
100/010/001  uuuudd        -28.449                                2.04
100/011/002  udduudduuddu  -27.368                                2.10
101/010/002  uuuddduududd  -17.892                                2.07
100/011/002  udududdududu  -13.643                                2.12
101/010/002  udduudduuddu  -13.358                                2.18
110/020/001  uuuudddddduu  -12.827                                2.16
110/020/001  udududdududu  -11.346                                2.14
100/011/002  uudduddduudu  -8.636                                 2.14
100/010/001  uudddd        -8.393                                 2.04
100/011/002  uuuuuddddddu  -8.371                                 2.12
101/010/002  ududuuudduuu  -7.568                                 2.08
100/010/001  ududuu        -6.553                                 2.08
110/020/001  uudddddduuuu  -6.247                                 2.13
100/010/001  udduuu        -6.114                                 2.05

The order that is called the lowest from here on, polymorph F2
uuuudd in 100/010/001

Heisenberg fit, E = −Σ J s·s′ over pairs of unit spins within 7.0 Å, polymorph F2: 47 orders, rms energy 12.169 meV, rms miss of an order that is left out 3.162 meV
pair   distance (Å)  pairs a cell  J (meV)         error (meV)
Fe–Fe  3.55–3.55     1             5.222           0.493
Fe–Fe  3.58–3.58     1             5.279           0.495
Fe–Fe  6.26–6.26     2             -0.286          0.200
Fe–Fe  6.37–6.37     1             not determined
Fe–Mn  6.13–6.13     2             -0.190          0.213
Fe–Mn  6.16–6.17     4             -0.124          0.153
Fe–V   3.53–3.53     2             -4.951          0.270
Fe–V   6.08–6.08     2             -0.194          0.217
Fe–V   6.13–6.13     2             -0.166          0.214
Fe–V   6.20–6.22     4             -0.100          0.153
Mn–Mn  3.68–3.68     1             0.088           0.479
Mn–Mn  3.77–3.77     1             0.583           0.503
Mn–Mn  6.16–6.16     1             not determined
Mn–Mn  6.26–6.26     2             -0.067          0.201
Mn–V   3.57–3.57     2             0.454           0.252
Mn–V   3.62–3.62     2             0.645           0.250
Mn–V   3.78–3.78     2             1.112           0.243
Mn–V   6.21–6.21     2             -0.112          0.191
Mn–V   6.30–6.30     2             -0.015          0.186
V–V    6.25–6.26     3             -0.099          0.184
V–V    6.37–6.37     2             not determined

Classical Monte Carlo on the fitted couplings, without anisotropy, polymorph F2. Those that aren't determined keep the damped fit's own values. The order parameter m is the root of the spins' share in their strongest wavevector, and the other columns are the largest cell's. χ is from the net moment's mean square with nothing subtracted, so in a cell with a net moment it grows with the cell
T (K)  m, 288 spins  m, 1152 spins  m, 4320 spins  C (k_B a spin)  χ (μB/T a spin)  net moment / saturation  wavevector
3.56   0.876         0.870          0.865          1.05            71.7             0.148                    0 0 0
4.73   0.849         0.826          0.815          0.99            40.1             0.128                    0 0 0
5.85   0.815         0.787          0.773          1.19            23.5             0.109                    0 0 0
7.76   0.745         0.698          0.677          1.13            8.43             0.075                    0 0 0
10     0.641         0.581          0.576          1.10            1.97             0.041                    0 0 0
12.7   0.508         0.376          0.308          1.15            0.15             0.012                    0 0 0
16.9   0.350         0.222          0.127          0.84            0.133            0.013                    0 0.1 0
20.9   0.306         0.181          0.103          0.79            0.131            0.014                    0 0 0.167
27.7   0.277         0.159          0.089          0.60            0.107            0.015                    0 0 0.167

Peaks in that Monte Carlo, polymorph F2
spins  peak of m's variance (K)  maximum of smoothed C (K)  its height (k_B a spin)
288    13.34                     11.9                       1.21
1152   13.27                     8.94                       1.24
4320   11.54                     11.1                       1.21
peak of m's variance for 8 sets of couplings drawn from the fit's errors, each cooled through half as many temperatures, 288 spins (K): 13.96, 16.2, 17.98, 19.8, 11.48, 17.19, 16.89, 11.71
their standard deviation (K): 2.99
m at the lowest temperature (1.32 K), from the smallest cell to the largest: 0.956, 0.949, 0.947
the largest cell's strongest wavevector at the 34 temperatures below the peak: 0 0 0 at 34
its highest m there: 0.947

The lowest order after its own relaxation in r²SCAN+U+D4, polymorph F2
state         atoms  volume (Å³ an atom)  space group  E (eV)        gap (eV)  moments (μB)
lowest order  22     23.924               P-1          -39975.42126  1.997     Cl |m| 0.00 to 0.20 V +1.83,+1.83 Mn +4.47,+4.47 Fe -4.09,-4.09



Our DFT code, the lowest of the runs with spin–orbit coupling, polymorph F2. Fully relativistic potentials give this energy a zero of its own.
r²SCAN+U gives a shell that isn't half full too little orbital moment, in an f shell by several times, so its orbital and total moments here are unreliable
Magnetization: |M| = 4.0008 μB,  M = (+2.3132, -3.0184, -1.2427) μB
E sigma→0 (E₀):  -39961.312160 eV
--- Hubbard shell moments (per corrected site; Tr N in electrons; μ in μ_B) ---
  shell 0 (V): Tr N=3.2424  μ_S=(+1.2184, -1.5899, -0.6546)  μ_L=(-0.0289, +0.0222, +0.0143)  μ=(+1.1895, -1.5676, -0.6402)
  shell 1 (V): Tr N=3.2424  μ_S=(+1.2184, -1.5898, -0.6545)  μ_L=(-0.0289, +0.0222, +0.0143)  μ=(+1.1895, -1.5676, -0.6402)
  shell 2 (Mn): Tr N=5.2241  μ_S=(+2.7441, -3.5809, -1.4741)  μ_L=(+0.0015, -0.0020, -0.0009)  μ=(+2.7456, -3.5829, -1.4750)
  shell 3 (Mn): Tr N=5.2241  μ_S=(+2.7441, -3.5809, -1.4741)  μ_L=(+0.0015, -0.0020, -0.0009)  μ=(+2.7456, -3.5829, -1.4750)
  shell 4 (Fe): Tr N=5.8372  μ_S=(-2.3876, +3.1156, +1.2826)  μ_L=(-0.0157, +0.0217, +0.0086)  μ=(-2.4033, +3.1373, +1.2912)
  (the other shells' lines are left out)

Our DFT code, high-frequency dielectric tensor by linear response in HSE06, polymorph F2, and the hybrid's share of exact exchange
  3.733   -0.062   -0.005
 -0.062    3.158   -0.345
 -0.005   -0.345    3.556
3 / trace = 3 / 10.446 = 0.287
Our DFT code warned that the k-mesh looks too coarse for this response.

On the structure relaxed in r2SCAN+EpsX+D4, polymorph F2 (22 atoms, P-1, 23.315 Å³ an atom). The gaps are between the points of a coarse k-mesh, and so are upper limits
method and order                E (eV)        gap (eV)  net moment (μB)  moments (μB)
r2SCAN+EpsX+D4, lowest order    -39973.67978  3.984     4.0              Cl |m| 0.02 to 0.19 V +1.76,+1.76 Mn +4.49,+4.49 Fe -4.20,-4.20
r2SCAN+EpsX+D4, parallel spins  -39973.656    4.006     24.0             Cl |m| 0.02 to 0.19 V +1.75,+1.75 Mn +4.49,+4.49 Fe +4.21,+4.21
HSE06+D4, lowest order          -39893.26119  2.189     4.0              Cl |m| 0.02 to 0.20 V +1.74,+1.74 Mn +4.44,+4.44 Fe -4.10,-4.10

The lowest order's own cell after that relaxation, and its moments over 0.3 μB, polymorph F2
a =   6.1961  -0.0258   0.0117  (Å; length 6.196)
b =  -2.0267   6.8759   0.0201  (Å; length 7.168)
c =  -2.0739  -0.6253  12.0480  (Å; length 12.241)
element  fractional position   moment (μB)
V        0.2501 0.6951 0.8062  +1.76
V        0.7503 0.3053 0.1934  +1.76
Mn       0.2484 0.4269 0.0701  +4.49
Mn       0.7521 0.5736 0.9294  +4.49
Fe       0.7488 0.0586 0.4391  -4.20
Fe       0.2516 0.9418 0.5605  -4.20

### Limits

An order is the lowest only among the collinear ones that were tried, and on the one state of the open shells that they started from. Any temperature is for classical spins with fitted couplings. For an open f shell that isn't half filled, those leave out the shell's large anisotropy, and the temperature is no prediction.

## Charges and bonding of MnVFeCl8 in polymorph F2

Values are weighted means over 2 orderings of this polymorph, ordering F2-13 (P1) (51%) and ordering F2-1 (P-1) (49%), which together stand for 100% of its weight at 300 K. Each one's share includes the orderings that it stands for, which have no DFT of their own. Their spin orders differ, so the means and the spread mix the effect of that with the effect of the atoms' order.

Bader's analysis divides space at the surfaces across which the electron density has no gradient, so that each nucleus has a basin. The basins were found in the density of all electrons, rebuilt from the projector-augmented waves, with the weights of Yu and Trinkle in critic2. The smooth valence density was then added up in them, since a grid can't resolve the cusps at the nuclei.

### Ordering F2-13 (P1)

The cell has 44 atoms, and these vectors in Å, which fix the axes x, y and z and all fractional coordinates: a₁ = (7.9802, -0.0173, -0.0021); a₂ = (-1.5225, 10.5455, -0.0010); a₃ = (-1.6254, -3.8356, 12.0189). The density is that of r²SCAN+rVV10 in VASP at 600 eV, on a 2×2×2 mesh of k-points, and is tabulated on a grid of 144×180×216 points. A Hubbard U − J of 1.5 eV on the d shell of V, 1.7 eV on the d shell of Mn and 2.5 eV on the d shell of Fe is added, as calculated in VASP for this composition (for V chosen within the range tried to match half of HSE06's gap; for Mn and Fe chosen within the range tried to match HSE06's moment), and the structure is kept as it was relaxed, without a U and with the relaxation's own spins. The spins are parallel, as in the relaxation, which need not be the lowest order.

```
       N       E                     dE             d eps       ncg     rms          rms(c)
DAV:   1     0.999024816317E+04    0.99902E+04   -0.16369E+05  9352   0.215E+03
DAV:   2     0.208889576579E+04   -0.79014E+04   -0.75096E+04 10968   0.947E+02
DAV:   3     0.320728101472E+02   -0.20568E+04   -0.19152E+04 16264   0.737E+02
DAV:   4    -0.440389563629E+03   -0.47246E+03   -0.43335E+03 16048   0.392E+02
DAV:   5    -0.549216748708E+03   -0.10883E+03   -0.10487E+03 16640   0.212E+02
DAV:   6    -0.577717904759E+03   -0.28501E+02   -0.27888E+02 16640   0.108E+02    0.510E+01
DAV:   7    -0.424872096232E+03    0.15285E+03   -0.25296E+02 15824   0.165E+02    0.286E+01
DAV:   8    -0.422602335044E+03    0.22698E+01   -0.10793E+02 16608   0.133E+02    0.273E+01
DAV:   9    -0.424916872888E+03   -0.23145E+01   -0.34745E+01 16432   0.426E+01    0.217E+01
DAV:  10    -0.425577572645E+03   -0.66070E+00   -0.94171E+00 16472   0.228E+01    0.186E+01
DAV:  11    -0.426341502051E+03   -0.76393E+00   -0.41160E+00 15688   0.153E+01    0.142E+01
DAV:  12    -0.426914983569E+03   -0.57348E+00   -0.34631E+00 15136   0.142E+01    0.701E+00
DAV:  13    -0.427110471676E+03   -0.19549E+00   -0.15477E+00 16000   0.112E+01    0.416E+00
DAV:  14    -0.427399999356E+03   -0.28953E+00   -0.38741E-01 16576   0.636E+00    0.194E+00
DAV:  15    -0.427440371144E+03   -0.40372E-01   -0.16699E-01 16104   0.372E+00    0.997E-01
DAV:  16    -0.427439458192E+03    0.91295E-03   -0.51917E-02 16200   0.180E+00    0.639E-01
DAV:  17    -0.427441755685E+03   -0.22975E-02   -0.16642E-02 16616   0.106E+00    0.337E-01
DAV:  18    -0.427442964347E+03   -0.12087E-02   -0.50831E-03 16552   0.513E-01    0.259E-01
DAV:  19    -0.427443787523E+03   -0.82318E-03   -0.22669E-03 16080   0.311E-01    0.202E-01
DAV:  20    -0.427444627586E+03   -0.84006E-03   -0.14204E-03 14984   0.258E-01    0.179E-01
DAV:  21    -0.427445126177E+03   -0.49859E-03   -0.58156E-04 14112   0.177E-01    0.175E-01
DAV:  22    -0.427445979143E+03   -0.85297E-03   -0.48567E-04  9776   0.182E-01    0.172E-01
DAV:  23    -0.427446933628E+03   -0.95448E-03   -0.90051E-04 13544   0.185E-01    0.172E-01
DAV:  24    -0.427447057964E+03   -0.12434E-03   -0.25865E-04 11624   0.907E-02    0.170E-01
DAV:  25    -0.427447565934E+03   -0.50797E-03   -0.16744E-04  8624   0.117E-01    0.168E-01
DAV:  26    -0.427450724628E+03   -0.31587E-02   -0.53716E-03 14640   0.654E-01    0.189E-01
DAV:  27    -0.427451881674E+03   -0.11570E-02   -0.24670E-03 15216   0.227E-01    0.181E-01
DAV:  28    -0.427452425939E+03   -0.54427E-03   -0.37542E-04  9232   0.138E-01    0.179E-01
DAV:  29    -0.427453782009E+03   -0.13561E-02   -0.10746E-03 12304   0.228E-01    0.186E-01
DAV:  30    -0.427452074988E+03    0.17070E-02   -0.90646E-04 13440   0.287E-01    0.166E-01
DAV:  31    -0.427450440389E+03    0.16346E-02   -0.15032E-03 12592   0.286E-01    0.154E-01
DAV:  32    -0.427449273228E+03    0.11672E-02   -0.22473E-03 14488   0.341E-01    0.162E-01
DAV:  33    -0.427450063716E+03   -0.79049E-03   -0.58329E-04 13816   0.153E-01    0.169E-01
DAV:  34    -0.427451037577E+03   -0.97386E-03   -0.70911E-04 10488   0.242E-01    0.174E-01
DAV:  35    -0.427451353136E+03   -0.31556E-03   -0.25001E-03 14048   0.386E-01    0.189E-01
DAV:  36    -0.427450892202E+03    0.46093E-03   -0.21829E-03 14816   0.328E-01    0.180E-01
DAV:  37    -0.427451596656E+03   -0.70445E-03   -0.10667E-03 13288   0.268E-01    0.186E-01
DAV:  38    -0.427451455852E+03    0.14080E-03   -0.11571E-03 13752   0.226E-01    0.169E-01
DAV:  39    -0.427451677571E+03   -0.22172E-03   -0.35066E-04 10944   0.128E-01    0.166E-01
DAV:  40    -0.427451796902E+03   -0.11933E-03   -0.12036E-04  9336   0.987E-02    0.172E-01
DAV:  41    -0.427451888265E+03   -0.91363E-04   -0.42213E-05  7936   0.712E-02    0.171E-01
DAV:  42    -0.427452061310E+03   -0.17304E-03   -0.51057E-05  8440   0.555E-02    0.167E-01
DAV:  43    -0.427452415440E+03   -0.35413E-03   -0.43635E-04  9480   0.204E-01    0.166E-01
DAV:  44    -0.427452560366E+03   -0.14493E-03   -0.37018E-04 11976   0.718E-02    0.161E-01
DAV:  45    -0.427452615376E+03   -0.55010E-04   -0.25941E-05  7560   0.493E-02    0.159E-01
DAV:  46    -0.427452635698E+03   -0.20322E-04   -0.23198E-04  8216   0.142E-01    0.158E-01
DAV:  47    -0.427452647489E+03   -0.11791E-04   -0.12087E-04 10056   0.512E-02
   1 F= -.42745265E+03 E0= -.42745265E+03  d E =-.260108E-12  mag=    48.0000
```

This is critic2's table, with the atoms in order of atomic number. Volumes are in bohr³, each of 0.14818 Å³. The last column has the valence electrons in each basin, and the columns cp, ncp and mult, which label the sites, aren't used. Nor are Pop and Lap, the sums of the whole density and its Laplacian, which the cusps spoil.

```
* Integrated atomic properties
# Integrable properties 1 to 4
# Id   cp   ncp   Name  Z   mult     Volume            Pop             Lap          electrons
  1    1    1      Cl   17  --   1.87665336E+02  1.72279828E+01  9.70147056E-01  7.57746706E+00
  2    2    2      Cl   17  --   1.90217981E+02  1.73247356E+01  1.19801470E+00  7.58961303E+00
  3    3    3      Cl   17  --   1.86026340E+02  1.76262023E+01  4.66363243E-01  7.58427525E+00
  4    4    4      Cl   17  --   1.92820353E+02  1.73929902E+01 -1.20303590E+00  7.63589382E+00
  5    5    5      Cl   17  --   1.92697793E+02  1.75712680E+01 -1.37889313E-01  7.56856736E+00
  6    6    6      Cl   17  --   1.89383249E+02  1.75702884E+01 -4.50121188E-01  7.59750381E+00
  7    7    7      Cl   17  --   1.94665347E+02  1.74057757E+01  2.45233207E-01  7.63025240E+00
  8    8    8      Cl   17  --   1.92878062E+02  1.74473050E+01 -1.20198148E+00  7.63704825E+00
  9    9    9      Cl   17  --   1.86055922E+02  1.75274305E+01  3.96538359E-01  7.57877905E+00
  10   10   10     Cl   17  --   1.86440431E+02  1.72607180E+01  2.77701174E-01  7.56782626E+00
  11   11   11     Cl   17  --   1.79623705E+02  1.76491424E+01 -3.28057303E-01  7.68263445E+00
  12   12   12     Cl   17  --   1.85245566E+02  1.76835523E+01  1.30388310E+00  7.68356900E+00
  13   13   13     Cl   17  --   1.94778918E+02  1.76596517E+01  2.30717223E-01  7.62978534E+00
  14   14   14     Cl   17  --   1.92261173E+02  1.76673510E+01  1.45714075E-01  7.58654931E+00
  15   15   15     Cl   17  --   1.79544668E+02  1.76732100E+01 -1.69730736E-01  7.68409312E+00
  16   16   16     Cl   17  --   1.85624455E+02  1.76886067E+01  3.03109018E-01  7.68604027E+00
  17   17   17     Cl   17  --   1.87293265E+02  1.74359838E+01  3.87171279E+00  7.56386348E+00
  18   18   18     Cl   17  --   1.90232079E+02  1.75176231E+01  5.51430728E-01  7.56675323E+00
  19   19   19     Cl   17  --   1.88435199E+02  1.75841045E+01  4.18007967E-01  7.57821479E+00
  20   20   20     Cl   17  --   1.92615371E+02  1.77022358E+01 -1.38722903E+00  7.61977186E+00
  21   21   21     Cl   17  --   1.91527531E+02  1.73570030E+01  2.05189335E-02  7.56660917E+00
  22   22   22     Cl   17  --   1.90382105E+02  1.75533894E+01  9.30781766E-01  7.58243546E+00
  23   23   23     Cl   17  --   1.95028560E+02  1.76431247E+01 -1.23306651E-01  7.62351956E+00
  24   24   24     Cl   17  --   1.92487100E+02  1.78017748E+01 -1.13867076E+00  7.62116020E+00
  25   25   25     Cl   17  --   1.86794991E+02  1.73728250E+01 -8.08184107E-01  7.59052580E+00
  26   26   26     Cl   17  --   1.85371239E+02  1.75770231E+01  5.23841024E-01  7.57096537E+00
  27   27   27     Cl   17  --   1.79556917E+02  1.74360151E+01 -1.61754799E+00  7.67482111E+00
  28   28   28     Cl   17  --   1.86392700E+02  1.75466523E+01  9.55441143E-01  7.67113270E+00
  29   29   29     Cl   17  --   1.95140222E+02  1.75499972E+01  1.83477316E-01  7.62344807E+00
  30   30   30     Cl   17  --   1.92410197E+02  1.75152398E+01 -1.61580150E-02  7.58171685E+00
  31   31   31     Cl   17  --   1.79603836E+02  1.73822778E+01 -3.92168894E+00  7.67349352E+00
  32   32   32     Cl   17  --   1.85334263E+02  1.76272545E+01  1.39940677E+00  7.67284457E+00
  33   33   33     V    23  --   6.22897610E+01  2.08811989E+01 -8.72829544E-02  1.12168200E+01
  34   34   34     V    23  --   6.22725441E+01  2.09588981E+01 -7.79732278E-01  1.12176360E+01
  35   35   35     V    23  --   6.22733527E+01  2.04673140E+01  2.31509189E-01  1.12086606E+01
  36   36   36     V    23  --   6.26994139E+01  2.05554804E+01 -8.45426805E-01  1.12151577E+01
  37   37   37     Mn   25  --   7.34498154E+01  2.33833095E+01 -2.49818090E-01  1.35594894E+01
  38   38   38     Mn   25  --   7.34328186E+01  2.36730395E+01 -8.96042472E-01  1.35596636E+01
  39   39   39     Mn   25  --   7.39023503E+01  2.31805188E+01  1.21592582E-01  1.35607657E+01
  40   40   40     Mn   25  --   7.38228403E+01  2.30362454E+01  7.04028459E-01  1.35611636E+01
  41   41   41     Fe   26  --   6.11695293E+01  2.37807428E+01 -5.33188917E-01  1.42988694E+01
  42   42   42     Fe   26  --   6.09050590E+01  2.42334210E+01  1.30905443E+00  1.42990489E+01
  43   43   43     Fe   26  --   6.09675007E+01  2.60528891E+01 -2.47353106E-01  1.43009561E+01
  44   44   44     Fe   26  --   6.12306402E+01  2.36254323E+01 -6.15778222E-01  1.43005954E+01
------------------------------------------------------------------------------------------------
  Sum                            6.82295050E+03  8.34807225E+02 -1.38178358E-11  4.00000000E+02
```

critic2 took 23.8 s, reading the grids included, with 16 threads (AMD EPYC).

The basins hold 400.000 of the cell's 400 valence electrons, and fill 1011.06 of its 1011.06 Å³. An atom's charge is the valence count that the calculation gives it, less the electrons N in its basin. Its radius is that of a sphere of the basin's volume.

The moments are sums of VASP's spin density in soft-edged spheres round the atoms, as large as can be without overlapping (radii Cl 1.06 Å, V 1.06 Å, Mn 1.11 Å, Fe 1.06 Å). They miss the spin between the spheres, so they can lie below VASP's projected moments.

| Site | Atoms | Fractional position | Valence | N | Charge (e) | Volume (Å³) | Radius (Å) | Moment in a sphere (μB) |
| --- | --- | --- | --- | --- | --- | --- | --- | --- |
| Mn1 | 1 | 0.305 0.875 0.930 | 15 | 13.559 | +1.441 | 10.88 | 1.37 | +4.43 |
| Mn2 | 1 | 0.195 0.626 0.070 | 15 | 13.560 | +1.440 | 10.88 | 1.37 | +4.43 |
| Mn3 | 1 | 0.801 0.376 0.931 | 15 | 13.561 | +1.439 | 10.95 | 1.38 | +4.44 |
| Mn4 | 1 | 0.699 0.123 0.068 | 15 | 13.561 | +1.439 | 10.94 | 1.38 | +4.44 |
| V1 | 1 | 0.065 0.374 0.194 | 13 | 11.217 | +1.783 | 9.23 | 1.30 | +1.75 |
| V2 | 1 | 0.433 0.126 0.806 | 13 | 11.218 | +1.782 | 9.23 | 1.30 | +1.75 |
| V3 | 1 | 0.316 0.376 0.437 | 13 | 11.209 | +1.791 | 9.23 | 1.30 | +1.73 |
| V4 | 1 | 0.818 0.875 0.442 | 13 | 11.215 | +1.785 | 9.29 | 1.30 | +1.74 |
| Fe1 | 1 | 0.178 0.131 0.564 | 16 | 14.299 | +1.701 | 9.06 | 1.29 | +4.11 |
| Fe2 | 1 | 0.570 0.874 0.196 | 16 | 14.299 | +1.701 | 9.03 | 1.29 | +4.10 |
| Fe3 | 1 | 0.929 0.627 0.805 | 16 | 14.301 | +1.699 | 9.03 | 1.29 | +4.10 |
| Fe4 | 1 | 0.688 0.619 0.557 | 16 | 14.301 | +1.699 | 9.07 | 1.29 | +4.10 |
| Cl1 | 1 | 0.475 0.120 0.627 | 7 | 7.577 | -0.577 | 27.81 | 1.88 | +0.07 |
| Cl2 | 1 | 0.137 0.131 0.744 | 7 | 7.590 | -0.590 | 28.19 | 1.89 | +0.12 |
| Cl3 | 1 | 0.020 0.378 0.372 | 7 | 7.584 | -0.584 | 27.57 | 1.87 | -0.01 |
| Cl4 | 1 | 0.124 0.608 0.247 | 7 | 7.636 | -0.636 | 28.57 | 1.90 | +0.03 |
| Cl5 | 1 | 0.113 0.887 0.491 | 7 | 7.569 | -0.569 | 28.55 | 1.90 | +0.07 |
| Cl6 | 1 | 0.361 0.369 0.259 | 7 | 7.598 | -0.598 | 28.06 | 1.89 | +0.01 |
| Cl7 | 1 | 0.491 0.359 0.873 | 7 | 7.630 | -0.630 | 28.85 | 1.90 | +0.02 |
| Cl8 | 1 | 0.375 0.892 0.753 | 7 | 7.637 | -0.637 | 28.58 | 1.90 | +0.03 |
| Cl9 | 1 | 0.758 0.634 0.387 | 7 | 7.579 | -0.579 | 27.57 | 1.87 | +0.13 |
| Cl10 | 1 | 0.740 0.863 0.610 | 7 | 7.568 | -0.568 | 27.63 | 1.88 | +0.07 |
| Cl11 | 1 | 0.118 0.375 0.009 | 7 | 7.683 | -0.683 | 26.62 | 1.85 | +0.05 |
| Cl12 | 1 | 0.763 0.374 0.129 | 7 | 7.684 | -0.684 | 27.45 | 1.87 | +0.05 |
| Cl13 | 1 | 0.008 0.141 0.126 | 7 | 7.630 | -0.630 | 28.86 | 1.90 | +0.02 |
| Cl14 | 1 | 0.385 0.611 0.510 | 7 | 7.587 | -0.587 | 28.49 | 1.89 | +0.13 |
| Cl15 | 1 | 0.381 0.126 0.991 | 7 | 7.684 | -0.684 | 26.61 | 1.85 | +0.05 |
| Cl16 | 1 | 0.736 0.125 0.870 | 7 | 7.686 | -0.686 | 27.51 | 1.87 | +0.06 |
| Cl17 | 1 | 0.982 0.622 0.626 | 7 | 7.564 | -0.564 | 27.75 | 1.88 | +0.20 |
| Cl18 | 1 | 0.642 0.634 0.744 | 7 | 7.567 | -0.567 | 28.19 | 1.89 | +0.20 |
| Cl19 | 1 | 0.523 0.880 0.375 | 7 | 7.578 | -0.578 | 27.92 | 1.88 | +0.11 |
| Cl20 | 1 | 0.620 0.107 0.245 | 7 | 7.620 | -0.620 | 28.54 | 1.90 | +0.14 |
| Cl21 | 1 | 0.620 0.386 0.495 | 7 | 7.567 | -0.567 | 28.38 | 1.89 | +0.09 |
| Cl22 | 1 | 0.858 0.867 0.256 | 7 | 7.582 | -0.582 | 28.21 | 1.89 | +0.11 |
| Cl23 | 1 | 0.997 0.861 0.875 | 7 | 7.623 | -0.623 | 28.90 | 1.90 | +0.14 |
| Cl24 | 1 | 0.879 0.394 0.754 | 7 | 7.621 | -0.621 | 28.52 | 1.90 | +0.14 |
| Cl25 | 1 | 0.261 0.139 0.391 | 7 | 7.590 | -0.590 | 27.68 | 1.88 | +0.12 |
| Cl26 | 1 | 0.242 0.366 0.613 | 7 | 7.571 | -0.571 | 27.47 | 1.87 | +0.09 |
| Cl27 | 1 | 0.620 0.874 0.007 | 7 | 7.675 | -0.675 | 26.61 | 1.85 | +0.12 |
| Cl28 | 1 | 0.264 0.876 0.131 | 7 | 7.671 | -0.671 | 27.62 | 1.88 | +0.13 |
| Cl29 | 1 | 0.503 0.640 0.125 | 7 | 7.623 | -0.623 | 28.92 | 1.90 | +0.14 |
| Cl30 | 1 | 0.883 0.116 0.506 | 7 | 7.582 | -0.582 | 28.51 | 1.90 | +0.12 |
| Cl31 | 1 | 0.879 0.626 0.993 | 7 | 7.673 | -0.673 | 26.61 | 1.85 | +0.13 |
| Cl32 | 1 | 0.236 0.625 0.871 | 7 | 7.673 | -0.673 | 27.46 | 1.87 | +0.13 |

For an error bar the charges were found again in r²SCAN+U with lighter settings: 500 eV, a 2×1×1 mesh, a grid of 120×150×180 points and no rVV10.

```
* Integrated atomic properties
# Integrable properties 1 to 4
# Id   cp   ncp   Name  Z   mult     Volume            Pop             Lap          electrons
  1    1    1      Cl   17  --   1.87714520E+02  1.91357817E+01 -1.13165315E+01  7.57908855E+00
  2    2    2      Cl   17  --   1.90140197E+02  1.72506245E+01 -6.91866541E-01  7.58745764E+00
  3    3    3      Cl   17  --   1.86106465E+02  1.73849150E+01 -4.67117534E+00  7.58855658E+00
  4    4    4      Cl   17  --   1.93000910E+02  1.73967138E+01 -5.93839201E-02  7.63894509E+00
  5    5    5      Cl   17  --   1.92822915E+02  1.72406920E+01  2.77945560E-01  7.57085254E+00
  6    6    6      Cl   17  --   1.89276010E+02  1.71269634E+01 -7.39079645E-01  7.58882143E+00
  7    7    7      Cl   17  --   1.94739449E+02  1.88168632E+01 -6.47950325E-01  7.63287634E+00
  8    8    8      Cl   17  --   1.93023861E+02  1.75002998E+01 -5.11792155E-01  7.63871698E+00
  9    9    9      Cl   17  --   1.86025148E+02  1.80511198E+01 -5.25520696E-01  7.57837141E+00
  10   10   10     Cl   17  --   1.86565030E+02  1.71879640E+01 -1.70620514E-01  7.57104333E+00
  11   11   11     Cl   17  --   1.79761123E+02  1.74210181E+01  1.52237234E+00  7.68627865E+00
  12   12   12     Cl   17  --   1.85279578E+02  1.74387829E+01 -1.72203677E+00  7.68678568E+00
  13   13   13     Cl   17  --   1.94927547E+02  1.79982469E+01 -1.21293822E-01  7.63171495E+00
  14   14   14     Cl   17  --   1.91941786E+02  1.72988627E+01  5.86105285E-02  7.57349127E+00
  15   15   15     Cl   17  --   1.79691403E+02  1.73986829E+01  3.18976881E+00  7.68688090E+00
  16   16   16     Cl   17  --   1.85707060E+02  1.72952136E+01 -8.52132659E-01  7.68734080E+00
  17   17   17     Cl   17  --   1.87322780E+02  1.73182976E+01 -1.19303750E+00  7.56430550E+00
  18   18   18     Cl   17  --   1.90299138E+02  2.10534230E+01  2.84024700E+00  7.56792039E+00
  19   19   19     Cl   17  --   1.88600541E+02  1.72800098E+01 -1.55523336E+00  7.58046768E+00
  20   20   20     Cl   17  --   1.92596774E+02  1.78511654E+01 -7.75986576E-01  7.62015261E+00
  21   21   21     Cl   17  --   1.91741961E+02  1.76264027E+01  2.78167199E-01  7.57823342E+00
  22   22   22     Cl   17  --   1.90460814E+02  2.23119768E+01  4.12562339E+00  7.58381364E+00
  23   23   23     Cl   17  --   1.95128914E+02  1.71910996E+01 -1.09067710E-01  7.62570595E+00
  24   24   24     Cl   17  --   1.92412838E+02  1.74996633E+01 -3.38925563E-01  7.62093575E+00
  25   25   25     Cl   17  --   1.86656194E+02  1.71480202E+01  1.72198400E-01  7.58432440E+00
  26   26   26     Cl   17  --   1.85594318E+02  1.81933435E+01  7.68870459E-01  7.58091352E+00
  27   27   27     Cl   17  --   1.79654627E+02  1.78050364E+01  8.22260536E-01  7.67753062E+00
  28   28   28     Cl   17  --   1.86595582E+02  1.71486578E+01 -6.48271094E-01  7.67447382E+00
  29   29   29     Cl   17  --   1.95227145E+02  1.72289515E+01 -1.79069540E-01  7.62485505E+00
  30   30   30     Cl   17  --   1.92278786E+02  1.78628002E+01 -1.12880028E-01  7.57983131E+00
  31   31   31     Cl   17  --   1.79707607E+02  1.75747885E+01  7.45731099E-01  7.67613660E+00
  32   32   32     Cl   17  --   1.85470231E+02  1.74627894E+01 -1.61824484E+00  7.67526142E+00
  33   33   33     V    23  --   6.22107008E+01  2.35216489E+01  4.75198852E+00  1.12172190E+01
  34   34   34     V    23  --   6.20974504E+01  2.79414369E+01  1.16434260E+01  1.12134700E+01
  35   35   35     V    23  --   6.22251470E+01  2.04915544E+01  4.59062232E-02  1.12097805E+01
  36   36   36     V    23  --   6.25887759E+01  2.05509769E+01 -4.40505431E+00  1.12128596E+01
  37   37   37     Mn   25  --   7.32443270E+01  2.24603139E+01  3.09048247E-03  1.35549095E+01
  38   38   38     Mn   25  --   7.32227307E+01  2.25754355E+01  7.64179033E-01  1.35545947E+01
  39   39   39     Mn   25  --   7.36889585E+01  2.25597693E+01  9.40650870E-01  1.35551083E+01
  40   40   40     Mn   25  --   7.36219346E+01  2.25926988E+01  4.06795178E-01  1.35557717E+01
  41   41   41     Fe   26  --   6.09915480E+01  2.30669726E+01  3.30253880E-01  1.42944375E+01
  42   42   42     Fe   26  --   6.07319544E+01  2.44740654E+01  1.76124034E+00  1.42957983E+01
  43   43   43     Fe   26  --   6.07988777E+01  2.41361244E+01  8.21144490E-01  1.42972106E+01
  44   44   44     Fe   26  --   6.10568422E+01  2.33618345E+01 -3.30531593E+00  1.42967601E+01
------------------------------------------------------------------------------------------------
  Sum                            6.82295050E+03  8.48232001E+02 -1.68070002E-11  4.00000004E+02
```

critic2 took 7.2 s, reading the grids included, with 16 threads (AMD EPYC).

Then they were found with those settings in the hybrid HSE06, with no U.

```
       N       E                     dE             d eps       ncg     rms          rms(c)
DAV:   1    -0.299357669159E+03   -0.29936E+03   -0.52174E+00  3224   0.204E+01    0.302E+00
DAV:   2    -0.299446284724E+03   -0.88616E-01   -0.68932E-01  3824   0.640E+00    0.406E+00
DAV:   3    -0.299439636898E+03    0.66478E-02   -0.79263E-02  3664   0.264E+00    0.408E+00
DAV:   4    -0.299434964129E+03    0.46728E-02   -0.21023E-02  3008   0.168E+00    0.380E+00
DAV:   5    -0.299433770095E+03    0.11940E-02   -0.78957E-03  2048   0.107E+00    0.345E+00
DAV:   6    -0.299433625284E+03    0.14481E-03   -0.53823E-03  1800   0.727E-01    0.312E+00
DAV:   7    -0.299434031924E+03   -0.40664E-03   -0.73095E-03  2000   0.570E-01    0.283E+00
DAV:   8    -0.299434326637E+03   -0.29471E-03   -0.20852E-03  1488   0.515E-01    0.257E+00
DAV:   9    -0.299434639913E+03   -0.31328E-03   -0.17223E-03  1368   0.488E-01    0.234E+00
DAV:  10    -0.299435229003E+03   -0.58909E-03   -0.32735E-03  1504   0.461E-01    0.213E+00
DAV:  11    -0.299436005125E+03   -0.77612E-03   -0.23613E-03  1472   0.455E-01    0.195E+00
DAV:  12    -0.299436883536E+03   -0.87841E-03   -0.21427E-03  1312   0.479E-01    0.179E+00
DAV:  13    -0.299437948735E+03   -0.10652E-02   -0.34755E-03  1448   0.465E-01    0.165E+00
DAV:  14    -0.299439037556E+03   -0.10888E-02   -0.17268E-03  1264   0.456E-01    0.153E+00
DAV:  15    -0.299440072484E+03   -0.10349E-02   -0.13882E-03  1256   0.469E-01    0.143E+00
DAV:  16    -0.299441254517E+03   -0.11820E-02   -0.34147E-03  1480   0.450E-01    0.134E+00
DAV:  17    -0.299442404215E+03   -0.11497E-02   -0.16203E-03  1248   0.442E-01    0.127E+00
DAV:  18    -0.299443581791E+03   -0.11776E-02   -0.26131E-03  1488   0.445E-01    0.121E+00
DAV:  19    -0.299444794195E+03   -0.12124E-02   -0.28402E-03  1392   0.433E-01    0.116E+00
DAV:  20    -0.299445890657E+03   -0.10965E-02   -0.14059E-03  1248   0.430E-01    0.112E+00
DAV:  21    -0.299446957216E+03   -0.10666E-02   -0.21638E-03  1344   0.424E-01    0.108E+00
DAV:  22    -0.299448025640E+03   -0.10684E-02   -0.25292E-03  1488   0.421E-01    0.106E+00
DAV:  23    -0.299449028598E+03   -0.10030E-02   -0.19482E-03  1360   0.408E-01    0.104E+00
DAV:  24    -0.299449981024E+03   -0.95243E-03   -0.20916E-03  1352   0.406E-01    0.102E+00
DAV:  25    -0.299450903979E+03   -0.92296E-03   -0.24593E-03  1384   0.412E-01    0.101E+00
DAV:  26    -0.299451725756E+03   -0.82178E-03   -0.19798E-03  1432   0.407E-01    0.993E-01
DAV:  27    -0.299452472857E+03   -0.74710E-03   -0.19519E-03  1344   0.400E-01    0.982E-01
DAV:  28    -0.299453191217E+03   -0.71836E-03   -0.25403E-03  1392   0.396E-01    0.973E-01
DAV:  29    -0.299453828853E+03   -0.63764E-03   -0.19906E-03  1368   0.393E-01    0.964E-01
DAV:  30    -0.299454406411E+03   -0.57756E-03   -0.22524E-03  1368   0.383E-01    0.958E-01
DAV:  31    -0.299454930656E+03   -0.52424E-03   -0.22236E-03  1320   0.384E-01    0.944E-01
DAV:  32    -0.299455333713E+03   -0.40306E-03   -0.16753E-03  1336   0.374E-01    0.936E-01
DAV:  33    -0.299455696248E+03   -0.36254E-03   -0.19760E-03  1448   0.370E-01    0.926E-01
DAV:  34    -0.299455980524E+03   -0.28428E-03   -0.19528E-03  1376   0.370E-01    0.913E-01
DAV:  35    -0.299456186787E+03   -0.20626E-03   -0.16258E-03  1264   0.362E-01    0.901E-01
DAV:  36    -0.299456359126E+03   -0.17234E-03   -0.20039E-03  1424   0.349E-01    0.886E-01
DAV:  37    -0.299456448459E+03   -0.89333E-04   -0.15874E-03  1336   0.356E-01    0.870E-01
DAV:  38    -0.299456457893E+03   -0.94341E-05   -0.16175E-03  1328   0.336E-01    0.853E-01
DAV:  39    -0.299456412230E+03    0.45663E-04   -0.15278E-03  1264   0.340E-01    0.832E-01
DAV:  40    -0.299456364663E+03    0.47567E-04   -0.20535E-03  1352   0.325E-01    0.814E-01
DAV:  41    -0.299456238915E+03    0.12575E-03   -0.12755E-03  1272   0.326E-01
   1 F= -.29945624E+03 E0= -.29945624E+03  d E =-.381142E-46  mag=    48.0000
```

```
* Integrated atomic properties
# Integrable properties 1 to 4
# Id   cp   ncp   Name  Z   mult     Volume            Pop             Lap          electrons
  1    1    1      Cl   17  --   1.87575635E+02  1.91379091E+01 -1.11494079E+01  7.58069534E+00
  2    2    2      Cl   17  --   1.89931342E+02  1.72458010E+01 -6.03251458E-01  7.58290609E+00
  3    3    3      Cl   17  --   1.86049403E+02  1.73849306E+01 -4.54297890E+00  7.59001461E+00
  4    4    4      Cl   17  --   1.92845360E+02  1.73970339E+01 -4.15487653E-02  7.63970794E+00
  5    5    5      Cl   17  --   1.92826717E+02  1.72468312E+01  2.77801857E-01  7.57518696E+00
  6    6    6      Cl   17  --   1.89173967E+02  1.71307545E+01 -7.80026694E-01  7.59086699E+00
  7    7    7      Cl   17  --   1.94656287E+02  1.88188867E+01 -5.75951004E-01  7.63461949E+00
  8    8    8      Cl   17  --   1.92830700E+02  1.75010641E+01 -4.83127735E-01  7.63915131E+00
  9    9    9      Cl   17  --   1.85774992E+02  1.80452172E+01 -4.33030406E-01  7.57466816E+00
  10   10   10     Cl   17  --   1.86472901E+02  1.71926696E+01  3.58797414E-01  7.57446554E+00
  11   11   11     Cl   17  --   1.79505560E+02  1.74200120E+01  1.48294355E+00  7.68404866E+00
  12   12   12     Cl   17  --   1.85103969E+02  1.74336481E+01 -1.64611398E+00  7.68320365E+00
  13   13   13     Cl   17  --   1.94915541E+02  1.80016322E+01 -5.43682335E-02  7.63456281E+00
  14   14   14     Cl   17  --   1.91810922E+02  1.73004455E+01  4.84637318E-02  7.57532722E+00
  15   15   15     Cl   17  --   1.79419087E+02  1.73974783E+01  3.70737187E+00  7.68511745E+00
  16   16   16     Cl   17  --   1.85495300E+02  1.72906874E+01 -8.83852703E-01  7.68310033E+00
  17   17   17     Cl   17  --   1.87106281E+02  1.73142614E+01 -1.21538169E+00  7.56048464E+00
  18   18   18     Cl   17  --   1.90097553E+02  2.10494786E+01  2.93659943E+00  7.56406832E+00
  19   19   19     Cl   17  --   1.88408157E+02  1.72792116E+01 -1.59160258E+00  7.57889217E+00
  20   20   20     Cl   17  --   1.92456976E+02  1.78491459E+01 -7.77392272E-01  7.61819893E+00
  21   21   21     Cl   17  --   1.91623853E+02  1.76219677E+01  2.93423912E-01  7.57617626E+00
  22   22   22     Cl   17  --   1.90334731E+02  2.23113292E+01  4.80029863E+00  7.58274440E+00
  23   23   23     Cl   17  --   1.94948959E+02  1.71888113E+01 -9.06007281E-02  7.62311941E+00
  24   24   24     Cl   17  --   1.92238990E+02  1.74970094E+01 -3.25692672E-01  7.61836385E+00
  25   25   25     Cl   17  --   1.86391028E+02  1.71441923E+01  1.96196802E-01  7.58236448E+00
  26   26   26     Cl   17  --   1.85319103E+02  1.81927651E+01  6.84109966E-01  7.57848075E+00
  27   27   27     Cl   17  --   1.79434316E+02  1.78029333E+01  8.38708447E-01  7.67503708E+00
  28   28   28     Cl   17  --   1.86438212E+02  1.71471067E+01 -6.84140788E-01  7.67245759E+00
  29   29   29     Cl   17  --   1.95111206E+02  1.72277403E+01 -1.70136505E-01  7.62333040E+00
  30   30   30     Cl   17  --   1.92118303E+02  1.78576179E+01 -1.04927534E-01  7.57680639E+00
  31   31   31     Cl   17  --   1.79483779E+02  1.75723887E+01  7.93690385E-01  7.67338306E+00
  32   32   32     Cl   17  --   1.85309847E+02  1.74608812E+01 -1.63952125E+00  7.67292918E+00
  33   33   33     V    23  --   6.24589943E+01  2.35139459E+01  4.55859471E+00  1.12098694E+01
  34   34   34     V    23  --   6.24214925E+01  2.79367767E+01  1.08038056E+01  1.12076466E+01
  35   35   35     V    23  --   6.25845048E+01  2.04868113E+01  1.16015672E-01  1.12042664E+01
  36   36   36     V    23  --   6.29159826E+01  2.05436043E+01 -5.74172032E+00  1.12062165E+01
  37   37   37     Mn   25  --   7.36802782E+01  2.24679182E+01  9.59833988E-03  1.35623019E+01
  38   38   38     Mn   25  --   7.36636619E+01  2.25832502E+01  7.59240594E-01  1.35622151E+01
  39   39   39     Mn   25  --   7.41029601E+01  2.25665775E+01  9.71352794E-01  1.35619800E+01
  40   40   40     Mn   25  --   7.40340829E+01  2.25991420E+01  4.97026908E-01  1.35623695E+01
  41   41   41     Fe   26  --   6.15665482E+01  2.30756235E+01  3.17824777E-01  1.43032125E+01
  42   42   42     Fe   26  --   6.13065571E+01  2.44825821E+01  1.76040292E+00  1.43042936E+01
  43   43   43     Fe   26  --   6.13746799E+01  2.41443823E+01  7.68903235E-01  1.43058014E+01
  44   44   44     Fe   26  --   6.16317789E+01  2.33700698E+01 -3.44639740E+00  1.43053513E+01
------------------------------------------------------------------------------------------------
  Sum                            6.82295050E+03  8.48232526E+02 -7.91988697E-12  4.00000004E+02
```

The error bar is the root of the sum of the squares of the two changes in each element's mean. It covers the settings and the choice between these two functionals, and not the choice of how to divide space.

| Element | First run (e) | Lighter settings (e) | HSE06 (e) | ± |
| --- | --- | --- | --- | --- |
| Mn | +1.440 | +1.445 | +1.438 | 0.009 |
| V | +1.785 | +1.787 | +1.793 | 0.006 |
| Fe | +1.700 | +1.704 | +1.695 | 0.009 |
| Cl | -0.616 | -0.617 | -0.616 | 0.002 |

Hirshfeld's rule divides space otherwise. It shares the density at each point among the atoms in proportion to their free, neutral densities, and usually gives smaller charges. Here it was applied to the smooth valence density of the first run.

```
* Integrated atomic properties
# Integrable properties 1 to 4
# Id   cp   ncp   Name  Z   mult     Volume            Pop             Lap          electrons
  1    1    1      Cl   17  --   1.60987688E+02  1.67394851E+01 -8.27437548E-01  7.09640352E+00
  2    2    2      Cl   17  --   1.62732000E+02  1.68383001E+01 -8.12425482E-01  7.11072023E+00
  3    3    3      Cl   17  --   1.58606085E+02  1.71065991E+01 -9.08448621E-01  7.07245556E+00
  4    4    4      Cl   17  --   1.61889815E+02  1.68771410E+01 -9.01695138E-01  7.12711227E+00
  5    5    5      Cl   17  --   1.66640517E+02  1.70885443E+01 -8.21684137E-01  7.09303671E+00
  6    6    6      Cl   17  --   1.60975177E+02  1.70553809E+01 -9.01948994E-01  7.08995312E+00
  7    7    7      Cl   17  --   1.63938807E+02  1.68931082E+01 -8.86548409E-01  7.12470869E+00
  8    8    8      Cl   17  --   1.62815115E+02  1.69378407E+01 -8.83063932E-01  7.13465956E+00
  9    9    9      Cl   17  --   1.59650774E+02  1.70456815E+01 -8.11841682E-01  7.10470674E+00
  10   10   10     Cl   17  --   1.60817110E+02  1.67780782E+01 -8.22011556E-01  7.09243420E+00
  11   11   11     Cl   17  --   1.46617898E+02  1.70399363E+01 -1.10776129E+00  7.08114214E+00
  12   12   12     Cl   17  --   1.51920505E+02  1.70753635E+01 -1.09283566E+00  7.08291307E+00
  13   13   13     Cl   17  --   1.63805922E+02  1.71443568E+01 -8.94264128E-01  7.12160603E+00
  14   14   14     Cl   17  --   1.65761245E+02  1.71899264E+01 -8.03141357E-01  7.11660888E+00
  15   15   15     Cl   17  --   1.46540720E+02  1.70628821E+01 -1.11016698E+00  7.08145235E+00
  16   16   16     Cl   17  --   1.52264390E+02  1.70809485E+01 -1.08964442E+00  7.08601068E+00
  17   17   17     Cl   17  --   1.62211036E+02  1.69729320E+01 -7.36283444E-01  7.10840173E+00
  18   18   18     Cl   17  --   1.65065631E+02  1.70604417E+01 -7.28850496E-01  7.11696404E+00
  19   19   19     Cl   17  --   1.62470589E+02  1.70980326E+01 -8.11489439E-01  7.09973807E+00
  20   20   20     Cl   17  --   1.63157852E+02  1.72167013E+01 -8.08727357E-01  7.14148452E+00
  21   21   21     Cl   17  --   1.65719971E+02  1.68715010E+01 -8.11444115E-01  7.08849906E+00
  22   22   22     Cl   17  --   1.63573526E+02  1.70658626E+01 -8.21631462E-01  7.10245388E+00
  23   23   23     Cl   17  --   1.65564566E+02  1.71604820E+01 -7.97170339E-01  7.14804104E+00
  24   24   24     Cl   17  --   1.63694580E+02  1.73203237E+01 -7.93649607E-01  7.14691755E+00
  25   25   25     Cl   17  --   1.60657897E+02  1.68962928E+01 -8.08726755E-01  7.12143457E+00
  26   26   26     Cl   17  --   1.59928490E+02  1.70922969E+01 -8.21580046E-01  7.09354507E+00
  27   27   27     Cl   17  --   1.48040009E+02  1.68537457E+01 -1.02457222E+00  7.10008981E+00
  28   28   28     Cl   17  --   1.54597242E+02  1.69700338E+01 -1.01378167E+00  7.10190889E+00
  29   29   29     Cl   17  --   1.65344937E+02  1.70651451E+01 -8.04352991E-01  7.14581443E+00
  30   30   30     Cl   17  --   1.65779990E+02  1.70356127E+01 -7.99354736E-01  7.10973644E+00
  31   31   31     Cl   17  --   1.48110818E+02  1.68003611E+01 -1.02152674E+00  7.09911448E+00
  32   32   32     Cl   17  --   1.53807778E+02  1.70504182E+01 -1.01241983E+00  7.10338854E+00
  33   33   33     V    23  --   1.46674588E+02  2.24403398E+01  2.76896678E+00  1.27542878E+01
  34   34   34     V    23  --   1.47421240E+02  2.25293097E+01  2.80326826E+00  1.27664168E+01
  35   35   35     V    23  --   1.50614451E+02  2.20375188E+01  2.84370917E+00  1.27569574E+01
  36   36   36     V    23  --   1.52089758E+02  2.21306922E+01  2.87102840E+00  1.27687048E+01
  37   37   37     Mn   25  --   1.48627376E+02  2.46154917E+01  2.20847051E+00  1.47760552E+01
  38   38   38     Mn   25  --   1.48778056E+02  2.49052038E+01  2.20579125E+00  1.47761917E+01
  39   39   39     Mn   25  --   1.49138704E+02  2.44021432E+01  2.18585750E+00  1.47669966E+01
  40   40   40     Mn   25  --   1.48898387E+02  2.42584922E+01  2.18509161E+00  1.47679982E+01
  41   41   41     Fe   26  --   1.30098809E+02  2.51026066E+01  2.04478283E+00  1.55983829E+01
  42   42   42     Fe   26  --   1.28176118E+02  2.55621573E+01  2.04158806E+00  1.56056614E+01
  43   43   43     Fe   26  --   1.28381817E+02  2.73880399E+01  2.06099539E+00  1.56142936E+01
  44   44   44     Fe   26  --   1.30362514E+02  2.49514736E+01  2.07093082E+00  1.56045975E+01
------------------------------------------------------------------------------------------------
  Sum                            6.82295050E+03  8.34807225E+02  8.45057357E-11  4.00000000E+02
```

critic2 took 25.7 s, reading the grids included, with 16 threads (AMD EPYC).

| Element | Valence | Mean N | Hirshfeld charge (e) | Bader charge (e) |
| --- | --- | --- | --- | --- |
| Mn | 15 | 14.772 | +0.228 | +1.440 |
| V | 13 | 12.762 | +0.238 | +1.785 |
| Fe | 16 | 15.606 | +0.394 | +1.700 |
| Cl | 7 | 7.108 | -0.108 | -0.616 |

The nominal charges are oxidation states that were assumed with the composition, and not calculated, so they need not be this structure's. Against them the mean Bader charges are Mn +1.44 for +2 (72%), V +1.79 for +4 (45%), Fe +1.70 for +2 (85%) and Cl -0.62 for -1 (62%).

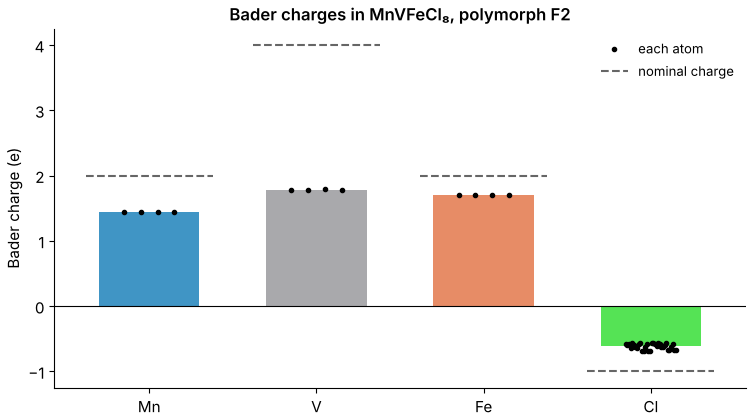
Ordering F2-13 (P1). The Bader charge of each atom (dots) and each element's mean (bars), with the assumed nominal charges (dashed).

Neighbours are pairs with no third atom in the sphere that they span, and within 1.2 times either atom's nearest distance, with each distance scaled by the two covalent radii. A contact with under a fifth of the density of the densest one between the same elements is left out, as is one whose line dips twice. Along each pair's straight line the density of all electrons was interpolated, and its least value found. That lies close to the bond critical point of an unbent bond. It is low where closed shells touch, and higher where electrons are shared. Its place divides the distance into two radii.

| Pair | Distance (Å) | In the cell | Least density (e/Å³) | First radius (Å) | Second radius (Å) |
| --- | --- | --- | --- | --- | --- |
| Fe2–Cl20 | 2.341 | 1 | 0.475 | 1.05 | 1.29 |
| Fe4–Cl9 | 2.341 | 1 | 0.475 | 1.05 | 1.29 |
| Fe1–Cl30 | 2.342 | 1 | 0.473 | 1.05 | 1.29 |
| Fe3–Cl24 | 2.343 | 1 | 0.473 | 1.05 | 1.29 |
| Fe2–Cl19 | 2.345 | 1 | 0.468 | 1.06 | 1.29 |
| Fe3–Cl18 | 2.346 | 1 | 0.469 | 1.06 | 1.29 |
| Fe4–Cl21 | 2.347 | 1 | 0.467 | 1.06 | 1.29 |
| Fe1–Cl2 | 2.349 | 1 | 0.465 | 1.06 | 1.29 |
| Fe2–Cl22 | 2.353 | 1 | 0.460 | 1.06 | 1.29 |
| Fe2–Cl29 | 2.354 | 1 | 0.462 | 1.06 | 1.29 |
| Fe3–Cl23 | 2.355 | 1 | 0.461 | 1.06 | 1.30 |
| Fe3–Cl17 | 2.358 | 1 | 0.456 | 1.06 | 1.30 |
| Fe1–Cl26 | 2.364 | 1 | 0.450 | 1.06 | 1.30 |
| Fe4–Cl17 | 2.391 | 1 | 0.424 | 1.08 | 1.32 |
| Fe1–Cl25 | 2.395 | 1 | 0.425 | 1.08 | 1.32 |
| Fe4–Cl14 | 2.401 | 1 | 0.418 | 1.08 | 1.32 |
| Fe4–Cl18 | 2.422 | 1 | 0.396 | 1.09 | 1.33 |
| Fe1–Cl1 | 2.437 | 1 | 0.384 | 1.10 | 1.34 |
| Fe4–Cl10 | 2.446 | 1 | 0.378 | 1.10 | 1.35 |
| Fe1–Cl5 | 2.454 | 1 | 0.371 | 1.10 | 1.35 |
| Fe3–Cl31 | 2.474 | 1 | 0.355 | 1.11 | 1.36 |
| Fe2–Cl28 | 2.477 | 1 | 0.353 | 1.11 | 1.36 |
| Fe2–Cl27 | 2.482 | 1 | 0.348 | 1.12 | 1.37 |
| Fe3–Cl32 | 2.484 | 1 | 0.348 | 1.12 | 1.37 |
| V1–Cl3 | 2.327 | 1 | 0.466 | 1.05 | 1.28 |
| V3–Cl6 | 2.328 | 1 | 0.475 | 1.05 | 1.28 |
| V2–Cl1 | 2.329 | 1 | 0.471 | 1.05 | 1.28 |
| V4–Cl5 | 2.329 | 1 | 0.472 | 1.05 | 1.28 |
| V4–Cl10 | 2.330 | 1 | 0.472 | 1.05 | 1.28 |
| V2–Cl7 | 2.340 | 1 | 0.462 | 1.05 | 1.29 |
| V1–Cl13 | 2.344 | 1 | 0.460 | 1.05 | 1.29 |
| V1–Cl4 | 2.355 | 1 | 0.450 | 1.06 | 1.30 |
| V2–Cl8 | 2.356 | 1 | 0.448 | 1.06 | 1.30 |
| V3–Cl14 | 2.365 | 1 | 0.417 | 1.04 | 1.32 |
| V3–Cl25 | 2.385 | 1 | 0.400 | 1.05 | 1.34 |
| V3–Cl26 | 2.406 | 1 | 0.398 | 1.06 | 1.35 |
| V3–Cl3 | 2.407 | 1 | 0.395 | 1.06 | 1.35 |
| V2–Cl2 | 2.408 | 1 | 0.377 | 1.06 | 1.35 |
| V4–Cl22 | 2.412 | 1 | 0.388 | 1.06 | 1.35 |
| V1–Cl6 | 2.415 | 1 | 0.369 | 1.06 | 1.35 |
| V4–Cl19 | 2.417 | 1 | 0.385 | 1.06 | 1.35 |
| V3–Cl21 | 2.419 | 1 | 0.384 | 1.06 | 1.35 |
| V4–Cl9 | 2.419 | 1 | 0.367 | 1.06 | 1.35 |
| V4–Cl30 | 2.419 | 1 | 0.367 | 1.06 | 1.35 |
| V2–Cl15 | 2.444 | 1 | 0.358 | 1.08 | 1.37 |
| V1–Cl11 | 2.445 | 1 | 0.357 | 1.08 | 1.37 |
| V1–Cl12 | 2.446 | 1 | 0.344 | 1.08 | 1.37 |
| V2–Cl16 | 2.451 | 1 | 0.337 | 1.08 | 1.37 |
| Mn2–Cl4 | 2.439 | 1 | 0.362 | 1.10 | 1.34 |
| Mn1–Cl8 | 2.440 | 1 | 0.361 | 1.10 | 1.34 |
| Mn1–Cl23 | 2.442 | 1 | 0.361 | 1.10 | 1.34 |
| Mn2–Cl29 | 2.443 | 1 | 0.361 | 1.10 | 1.34 |
| Mn4–Cl13 | 2.448 | 1 | 0.357 | 1.10 | 1.35 |
| Mn3–Cl24 | 2.451 | 1 | 0.354 | 1.10 | 1.35 |
| Mn3–Cl7 | 2.451 | 1 | 0.355 | 1.10 | 1.35 |
| Mn4–Cl20 | 2.454 | 1 | 0.352 | 1.10 | 1.35 |
| Mn1–Cl32 | 2.505 | 1 | 0.316 | 1.13 | 1.38 |
| Mn4–Cl27 | 2.506 | 1 | 0.315 | 1.13 | 1.38 |
| Mn2–Cl28 | 2.509 | 1 | 0.314 | 1.13 | 1.38 |
| Mn3–Cl31 | 2.511 | 1 | 0.312 | 1.13 | 1.38 |
| Mn3–Cl16 | 2.519 | 1 | 0.307 | 1.13 | 1.39 |
| Mn4–Cl12 | 2.521 | 1 | 0.305 | 1.13 | 1.39 |
| Mn1–Cl15 | 2.524 | 1 | 0.302 | 1.14 | 1.39 |
| Mn2–Cl11 | 2.525 | 1 | 0.302 | 1.14 | 1.39 |
| Mn1–Cl27 | 2.575 | 1 | 0.272 | 1.16 | 1.42 |
| Mn2–Cl31 | 2.579 | 1 | 0.269 | 1.16 | 1.42 |
| Mn4–Cl16 | 2.588 | 1 | 0.265 | 1.16 | 1.42 |
| Mn3–Cl12 | 2.589 | 1 | 0.265 | 1.17 | 1.42 |
| Mn2–Cl32 | 2.596 | 1 | 0.261 | 1.17 | 1.43 |
| Mn4–Cl15 | 2.602 | 1 | 0.257 | 1.17 | 1.43 |
| Mn3–Cl11 | 2.604 | 1 | 0.256 | 1.17 | 1.43 |
| Mn1–Cl28 | 2.606 | 1 | 0.256 | 1.17 | 1.43 |

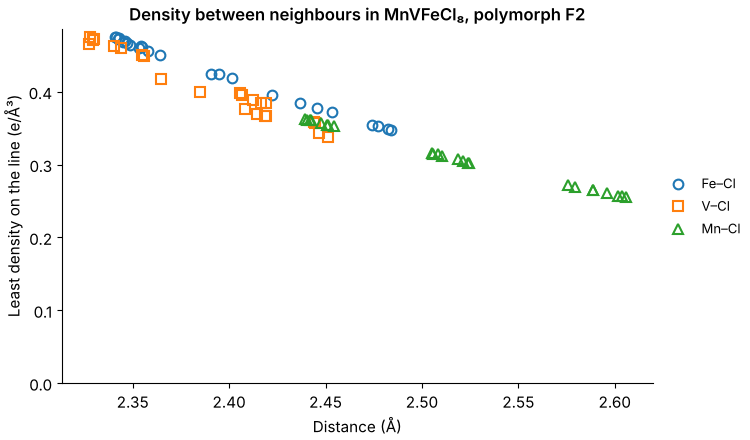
Ordering F2-13 (P1). The least electron density on the straight line between each pair of neighbours, against their distance.

This is the density in e/Å³ along the densest contact of each pair of elements, against the share of the way from the first atom to the second.

| Share | Fe–Cl, 2.34 Å | V–Cl, 2.33 Å | Mn–Cl, 2.44 Å |
| --- | --- | --- | --- |
| 0.15 | 20.9 | 12 | 16.9 |
| 0.20 | 9.98 | 7.45 | 8.3 |
| 0.25 | 4.16 | 3.73 | 3.5 |
| 0.30 | 1.77 | 1.74 | 1.49 |
| 0.35 | 0.869 | 0.869 | 0.706 |
| 0.40 | 0.552 | 0.544 | 0.428 |
| 0.45 | 0.475 | 0.475 | 0.362 |
| 0.50 | 0.52 | 0.531 | 0.403 |
| 0.55 | 0.649 | 0.672 | 0.52 |
| 0.60 | 0.861 | 0.895 | 0.722 |
| 0.65 | 1.17 | 1.21 | 1.02 |
| 0.70 | 1.55 | 1.6 | 1.42 |
| 0.75 | 1.94 | 1.98 | 1.85 |
| 0.80 | 2.56 | 2.61 | 2.37 |
| 0.85 | 7.21 | 7.41 | 5.93 |

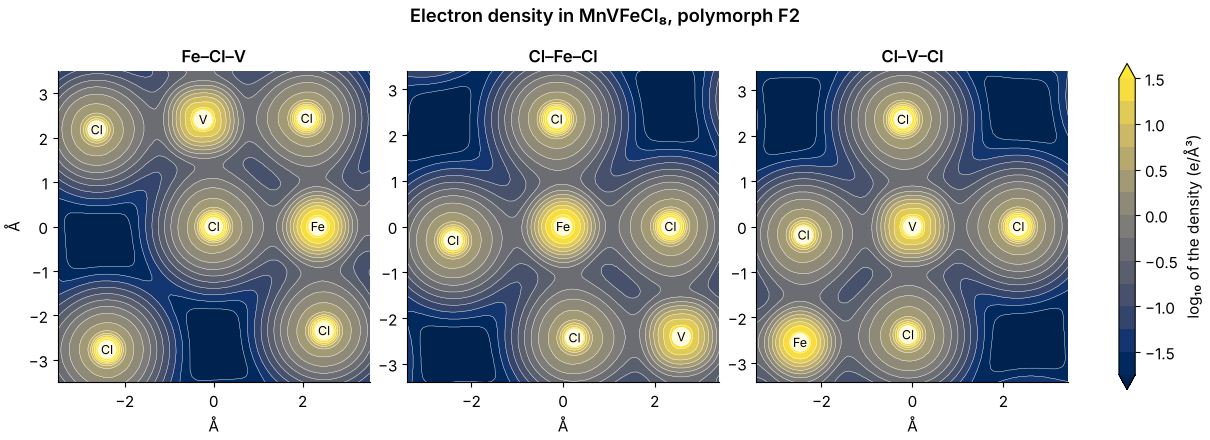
Ordering F2-13 (P1). The density of all electrons in planes through Fe–Cl–V, Cl–Fe–Cl and Cl–V–Cl, with contours a quarter of a decade apart. Atoms within 0.35 Å of a plane are labelled.

The electron localisation function, ELF, is near 1 where electrons pair, 0.5 in a uniform gas, and near 0 between closed shells. It was found from the smooth valence orbitals, as the mean of the two spins', on a grid of 48×64×80 points, so it is only qualitative near a nucleus, and means nothing inside the cores. These are its values along the same lines.

| Share | Fe–Cl | V–Cl | Mn–Cl |
| --- | --- | --- | --- |
| 0.25 | 0.58 | 0.70 | 0.63 |
| 0.30 | 0.38 | 0.50 | 0.39 |
| 0.35 | 0.21 | 0.24 | 0.18 |
| 0.40 | 0.18 | 0.13 | 0.12 |
| 0.45 | 0.31 | 0.24 | 0.22 |
| 0.50 | 0.52 | 0.49 | 0.45 |
| 0.55 | 0.72 | 0.75 | 0.67 |
| 0.60 | 0.83 | 0.86 | 0.81 |
| 0.65 | 0.86 | 0.87 | 0.86 |
| 0.70 | 0.86 | 0.86 | 0.87 |
| 0.75 | 0.82 | 0.82 | 0.84 |

| Pair | Mean ELF where the density is least |
| --- | --- |
| Fe–Cl | 0.30 |
| V–Cl | 0.18 |
| Mn–Cl | 0.21 |

Its maxima above 0.6 that lie over 0.45 Å from every nucleus mark bonding pairs, lone pairs, or the closed outer shell of an anion or a cation. One this close to a heavy atom can lie inside its core. In a void with almost no density the function is unreliable. Those over 0.5 Å beyond the nearest atom's covalent radius aren't listed. This is the highest beside each site.

| Nearest site | ELF | Fractional position | Distance (Å) | Next nearest | Its distance (Å) |
| --- | --- | --- | --- | --- | --- |
| Cl22 | 0.91 | 0.875 0.797 0.225 | 0.78 | Fe2 | 2.70 |
| Cl6 | 0.91 | 0.417 0.438 0.262 | 0.79 | V3 | 2.67 |
| Cl19 | 0.91 | 0.500 0.953 0.400 | 0.81 | Fe2 | 2.65 |
| Cl3 | 0.91 | 0.979 0.438 0.400 | 0.77 | V1 | 2.72 |
| Cl17 | 0.91 | 0.042 0.688 0.625 | 0.79 | Fe4 | 2.77 |
| Cl18 | 0.91 | 0.625 0.703 0.775 | 0.77 | Fe3 | 2.69 |
| Cl12 | 0.91 | 0.708 0.422 0.162 | 0.79 | V1 | 2.96 |
| Cl11 | 0.91 | 0.167 0.328 0.975 | 0.75 | V1 | 2.93 |
| Cl21 | 0.91 | 0.667 0.344 0.450 | 0.79 | Fe4 | 2.84 |
| Cl16 | 0.91 | 0.792 0.078 0.838 | 0.79 | V2 | 2.98 |
| Cl4 | 0.91 | 0.188 0.641 0.300 | 0.75 | V1 | 2.75 |
| Cl15 | 0.91 | 0.333 0.172 0.025 | 0.74 | V2 | 2.92 |
| Cl14 | 0.91 | 0.354 0.656 0.475 | 0.78 | V3 | 2.85 |
| Cl2 | 0.91 | 0.083 0.062 0.738 | 0.77 | Fe1 | 2.67 |
| Cl9 | 0.91 | 0.688 0.594 0.338 | 0.77 | Fe4 | 2.73 |
| Cl30 | 0.91 | 0.833 0.156 0.550 | 0.79 | Fe1 | 2.79 |
| Cl8 | 0.91 | 0.292 0.859 0.712 | 0.76 | Mn1 | 2.72 |
| Cl5 | 0.91 | 0.167 0.844 0.450 | 0.81 | V4 | 2.84 |
| Cl28 | 0.91 | 0.208 0.922 0.162 | 0.78 | Fe2 | 3.00 |
| Cl32 | 0.91 | 0.292 0.578 0.838 | 0.79 | Fe3 | 3.01 |
| Cl10 | 0.91 | 0.688 0.906 0.650 | 0.79 | V4 | 2.92 |
| Cl25 | 0.91 | 0.188 0.109 0.338 | 0.80 | V3 | 2.75 |
| Cl31 | 0.91 | 0.812 0.672 0.012 | 0.79 | Cl27 | 2.84 |
| Cl27 | 0.91 | 0.667 0.828 0.975 | 0.73 | Fe2 | 2.93 |
| Cl13 | 0.91 | 0.042 0.109 0.175 | 0.82 | V1 | 2.74 |
| Cl26 | 0.91 | 0.188 0.406 0.650 | 0.77 | Fe1 | 2.81 |
| Cl1 | 0.91 | 0.542 0.172 0.612 | 0.78 | Fe1 | 2.83 |
| Cl7 | 0.91 | 0.458 0.391 0.825 | 0.81 | V2 | 2.73 |
| Cl29 | 0.91 | 0.521 0.609 0.175 | 0.80 | Fe2 | 2.73 |
| Cl20 | 0.91 | 0.688 0.141 0.300 | 0.78 | Fe2 | 2.74 |
| Cl23 | 0.91 | 0.979 0.891 0.825 | 0.80 | Fe3 | 2.72 |
| Cl24 | 0.91 | 0.812 0.359 0.700 | 0.78 | Fe3 | 2.75 |
| V1 | 0.84 | 0.125 0.375 0.175 | 0.56 | Cl6 | 2.06 |
| V2 | 0.83 | 0.375 0.125 0.825 | 0.55 | Cl2 | 2.07 |
| V4 | 0.83 | 0.771 0.844 0.412 | 0.50 | Cl19 | 2.09 |
| V3 | 0.83 | 0.333 0.406 0.412 | 0.53 | Cl6 | 1.93 |
| Mn4 | 0.72 | 0.688 0.078 0.062 | 0.46 | Cl27 | 2.05 |
| Mn3 | 0.72 | 0.812 0.422 0.938 | 0.46 | Cl31 | 2.05 |
| Mn2 | 0.72 | 0.208 0.672 0.088 | 0.47 | Cl28 | 2.05 |
| Mn1 | 0.72 | 0.292 0.828 0.912 | 0.47 | Cl32 | 2.04 |
| Fe2 | 0.68 | 0.583 0.875 0.162 | 0.45 | Cl27 | 2.03 |
| Fe3 | 0.68 | 0.938 0.672 0.812 | 0.46 | Cl23 | 1.91 |

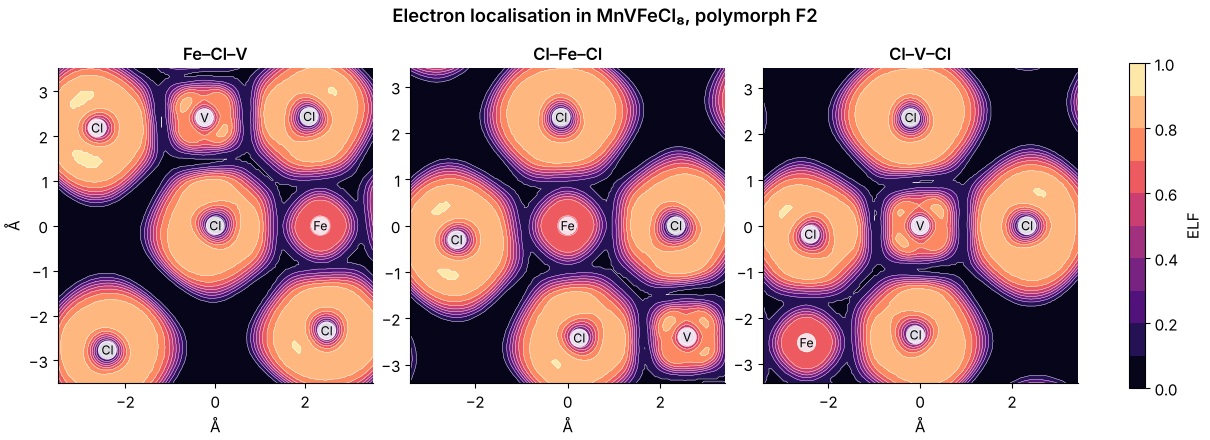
Ordering F2-13 (P1). The electron localisation function of the valence electrons in planes through Fe–Cl–V, Cl–Fe–Cl and Cl–V–Cl. Atoms within 0.35 Å of a plane are labelled, and values inside their cores mean nothing. Any specks or ragged edges where the density is low are numerical noise.

VASP averages an electron's electrostatic energy in the smooth density over a small sphere round each nucleus. Between atoms of one element, a lower energy tends to bind the core electrons more tightly. It isn't a core level, which also feels exchange and correlation, and the true shape of the atom's own shells inside its sphere. So calculated core levels can split by more or less. These are VASP's values in eV, with the atoms in order of atomic number.

```
 average (electrostatic) potential at core
       1-150.8259       2-150.7004       3-150.9986       4-150.4362       5-150.8810
       6-150.8130       7-150.5397       8-150.4097       9-150.7443      10-150.9042
      11-150.9758      12-150.9609      13-150.5287      14-150.6357      15-150.9687
      16-150.8986      17-150.9124      18-150.8620      19-150.8323      20-150.4344
      21-150.9980      22-150.8354      23-150.4472      24-150.4577      25-150.5511
      26-150.9190      27-150.9428      28-150.9119      29-150.4351      30-150.7070
      31-150.9581      32-150.9244      33-104.1836      34-104.0933      35-104.1972
      36-104.1506      37 -95.8447      38 -95.8450      39 -95.8660      40 -95.8561
      41 -96.5312      42 -96.5558      43 -96.5654      44 -96.5943
```

| Site | Energy at the core (eV) | Below the element's mean (eV) | Madelung potential of the Bader charges (V) | Of the nominal charges (V) |
| --- | --- | --- | --- | --- |
| Mn1 | -95.845 | -0.01 | -10.46 | -16.36 |
| Mn2 | -95.845 | -0.01 | -10.43 | -15.57 |
| Mn3 | -95.866 | +0.01 | -10.27 | -13.80 |
| Mn4 | -95.856 | 0.00 | -10.29 | -13.06 |
| V1 | -104.184 | +0.03 | -13.38 | -24.28 |
| V2 | -104.093 | -0.06 | -13.51 | -27.25 |
| V3 | -104.197 | +0.04 | -13.60 | -27.06 |
| V4 | -104.151 | -0.01 | -13.58 | -29.23 |
| Fe1 | -96.531 | -0.03 | -13.11 | -16.36 |
| Fe2 | -96.556 | -0.01 | -13.05 | -17.87 |
| Fe3 | -96.565 | 0.00 | -12.94 | -20.59 |
| Fe4 | -96.594 | +0.03 | -12.94 | -18.26 |
| Cl1 | -150.826 | +0.06 | +6.15 | +11.42 |
| Cl2 | -150.700 | -0.06 | +6.37 | +11.42 |
| Cl3 | -150.999 | +0.24 | +6.57 | +16.20 |
| Cl4 | -150.436 | -0.32 | +6.49 | +13.27 |
| Cl5 | -150.881 | +0.12 | +5.93 | +10.82 |
| Cl6 | -150.813 | +0.05 | +6.64 | +16.97 |
| Cl7 | -150.540 | -0.22 | +6.54 | +12.00 |
| Cl8 | -150.410 | -0.35 | +6.36 | +10.66 |
| Cl9 | -150.744 | -0.02 | +6.34 | +11.60 |
| Cl10 | -150.904 | +0.14 | +6.15 | +10.33 |
| Cl11 | -150.976 | +0.21 | +8.11 | +14.89 |
| Cl12 | -150.961 | +0.20 | +8.05 | +15.47 |
| Cl13 | -150.529 | -0.23 | +6.54 | +13.70 |
| Cl14 | -150.636 | -0.13 | +6.12 | +10.95 |
| Cl15 | -150.969 | +0.21 | +8.08 | +14.71 |
| Cl16 | -150.899 | +0.14 | +8.01 | +14.12 |
| Cl17 | -150.912 | +0.15 | +6.08 | +6.10 |
| Cl18 | -150.862 | +0.10 | +6.06 | +5.35 |
| Cl19 | -150.832 | +0.07 | +6.09 | +10.30 |
| Cl20 | -150.434 | -0.33 | +6.23 | +9.14 |
| Cl21 | -150.998 | +0.24 | +6.04 | +10.25 |
| Cl22 | -150.835 | +0.07 | +6.26 | +10.54 |
| Cl23 | -150.447 | -0.31 | +6.29 | +6.66 |
| Cl24 | -150.458 | -0.30 | +6.33 | +6.81 |
| Cl25 | -150.551 | -0.21 | +6.20 | +11.70 |
| Cl26 | -150.919 | +0.16 | +6.16 | +10.24 |
| Cl27 | -150.943 | +0.18 | +7.89 | +8.97 |
| Cl28 | -150.912 | +0.15 | +7.59 | +8.85 |
| Cl29 | -150.435 | -0.33 | +6.30 | +8.30 |
| Cl30 | -150.707 | -0.05 | +6.12 | +10.56 |
| Cl31 | -150.958 | +0.20 | +7.92 | +8.89 |
| Cl32 | -150.924 | +0.16 | +7.64 | +7.58 |

The Madelung potentials are Ewald sums over point charges at the other nuclei. A higher one binds electrons more tightly, but it leaves out the atom's own charge and the shapes of its neighbours, so it need not follow small shifts. Their energy, E = ½ Σ qV, is -4.29 eV per atom with the Bader charges and -11.86 with the nominal ones.

### Ordering F2-1 (P-1)

The cell has 22 atoms, and these vectors in Å, which fix the axes x, y and z and all fractional coordinates: a₁ = (6.1687, -0.0180, -0.0027); a₂ = (-2.0092, 6.8362, -0.0010); a₃ = (-2.0934, -0.6691, 11.9819). The density is that of r²SCAN+rVV10 in VASP at 600 eV, on a 4×4×2 mesh of k-points, and is tabulated on a grid of 108×120×216 points. A Hubbard U − J of 1.5 eV on the d shell of V, 1.7 eV on the d shell of Mn and 2.5 eV on the d shell of Fe is added, as calculated in VASP for this composition (for V chosen within the range tried to match half of HSE06's gap; for Mn and Fe chosen within the range tried to match HSE06's moment), and the structure is kept as it was relaxed, without a U and with the relaxation's own spins. The spins are in the lowest collinear order that was found for a cell of 22 atoms, with opposed sublattices.

```
       N       E                     dE             d eps       ncg     rms          rms(c)
DAV:   1     0.483302301984E+04    0.48330E+04   -0.85342E+04 11208   0.227E+03
DAV:   2     0.981344203947E+03   -0.38517E+04   -0.37139E+04 14272   0.110E+03
DAV:   3    -0.980761100208E+01   -0.99115E+03   -0.93240E+03 19152   0.778E+02
DAV:   4    -0.226647930622E+03   -0.21684E+03   -0.20519E+03 19152   0.410E+02
DAV:   5    -0.275637825090E+03   -0.48990E+02   -0.47950E+02 19520   0.201E+02
DAV:   6    -0.288883158446E+03   -0.13245E+02   -0.13023E+02 19520   0.112E+02    0.364E+01
DAV:   7    -0.211271356017E+03    0.77612E+02   -0.13322E+02 18352   0.167E+02    0.196E+01
DAV:   8    -0.209844738685E+03    0.14266E+01   -0.60803E+01 19520   0.141E+02    0.135E+01
DAV:   9    -0.212031099217E+03   -0.21864E+01   -0.23352E+01 19456   0.422E+01    0.127E+01
DAV:  10    -0.212877129992E+03   -0.84603E+00   -0.77654E+00 18664   0.320E+01    0.108E+01
DAV:  11    -0.213411933178E+03   -0.53480E+00   -0.50086E+00 18096   0.220E+01    0.526E+00
DAV:  12    -0.213646830401E+03   -0.23490E+00   -0.18300E+00 18816   0.220E+01    0.347E+00
DAV:  13    -0.213738458945E+03   -0.91629E-01   -0.58195E-01 18936   0.944E+00    0.206E+00
DAV:  14    -0.213799346542E+03   -0.60888E-01   -0.26761E-01 18216   0.944E+00    0.101E+00
DAV:  15    -0.213806041376E+03   -0.66948E-02   -0.86354E-02 19280   0.325E+00    0.760E-01
DAV:  16    -0.213812850355E+03   -0.68090E-02   -0.43348E-02 19312   0.196E+00    0.477E-01
DAV:  17    -0.213816326694E+03   -0.34763E-02   -0.18001E-02 19160   0.152E+00    0.351E-01
DAV:  18    -0.213819219769E+03   -0.28931E-02   -0.10675E-02 19416   0.836E-01    0.318E-01
DAV:  19    -0.213821571628E+03   -0.23519E-02   -0.64736E-03 19360   0.552E-01    0.305E-01
DAV:  20    -0.213825081450E+03   -0.35098E-02   -0.10189E-02 18312   0.769E-01    0.291E-01
DAV:  21    -0.213831579409E+03   -0.64980E-02   -0.45265E-02 17968   0.153E+00    0.296E-01
DAV:  22    -0.213834112115E+03   -0.25327E-02   -0.94515E-03 18712   0.598E-01    0.265E-01
DAV:  23    -0.213837901880E+03   -0.37898E-02   -0.17536E-02 17760   0.102E+00    0.254E-01
DAV:  24    -0.213843383457E+03   -0.54816E-02   -0.53823E-02 18264   0.175E+00    0.237E-01
DAV:  25    -0.213846790592E+03   -0.34071E-02   -0.13951E-02 18888   0.842E-01    0.180E-01
DAV:  26    -0.213848578586E+03   -0.17880E-02   -0.66714E-02 17288   0.202E+00    0.298E-01
DAV:  27    -0.213850012862E+03   -0.14343E-02   -0.15881E-02 18160   0.126E+00    0.148E-01
DAV:  28    -0.213852966944E+03   -0.29541E-02   -0.28359E-02 17256   0.137E+00    0.184E-01
DAV:  29    -0.213855360647E+03   -0.23937E-02   -0.33090E-02 18984   0.134E+00    0.225E-01
DAV:  30    -0.213857471543E+03   -0.21109E-02   -0.55589E-03 18224   0.572E-01    0.144E-01
DAV:  31    -0.213858523204E+03   -0.10517E-02   -0.94702E-03 17424   0.774E-01    0.169E-01
DAV:  32    -0.213859252889E+03   -0.72968E-03   -0.23416E-03 18176   0.426E-01    0.124E-01
DAV:  33    -0.213860412671E+03   -0.11598E-02   -0.17183E-02 17256   0.102E+00    0.118E-01
DAV:  34    -0.213860650833E+03   -0.23816E-03   -0.41503E-03 17904   0.518E-01    0.166E-01
DAV:  35    -0.213861739380E+03   -0.10885E-02   -0.39557E-02 17328   0.148E+00    0.978E-02
DAV:  36    -0.213862789145E+03   -0.10498E-02   -0.69382E-03 18496   0.544E-01    0.101E-01
DAV:  37    -0.213862440884E+03    0.34826E-03   -0.82134E-04 17936   0.270E-01    0.171E-01
DAV:  38    -0.213862871592E+03   -0.43071E-03   -0.21259E-03 16432   0.333E-01    0.143E-01
DAV:  39    -0.213862890974E+03   -0.19381E-04   -0.22069E-04 14240   0.104E-01    0.144E-01
DAV:  40    -0.213862917699E+03   -0.26725E-04   -0.25623E-05  9008   0.540E-02    0.141E-01
DAV:  41    -0.213862568425E+03    0.34927E-03   -0.36807E-04 10824   0.177E-01    0.169E-01
DAV:  42    -0.213863217657E+03   -0.64923E-03   -0.67238E-04 11600   0.260E-01    0.971E-02
DAV:  43    -0.213862775985E+03    0.44167E-03   -0.34566E-03 15720   0.478E-01    0.984E-02
DAV:  44    -0.213856388747E+03    0.63872E-02   -0.79251E-02 16720   0.215E+00    0.154E-01
DAV:  45    -0.213859648297E+03   -0.32595E-02   -0.10202E-02 17952   0.538E-01    0.125E-01
DAV:  46    -0.213859392072E+03    0.25623E-03   -0.31189E-03 18016   0.444E-01    0.100E-01
DAV:  47    -0.213856818064E+03    0.25740E-02   -0.13257E-02 17336   0.882E-01    0.176E-01
DAV:  48    -0.213857111706E+03   -0.29364E-03   -0.15763E-03 17768   0.215E-01    0.188E-01
DAV:  49    -0.213856814748E+03    0.29696E-03   -0.37836E-04 13196   0.156E-01    0.199E-01
DAV:  50    -0.213856974072E+03   -0.15932E-03   -0.77581E-05 10480   0.885E-02    0.197E-01
DAV:  51    -0.213856915257E+03    0.58815E-04   -0.15425E-05  8790   0.519E-02    0.199E-01
DAV:  52    -0.213857010271E+03   -0.95014E-04   -0.23353E-05  8480   0.635E-02    0.186E-01
DAV:  53    -0.213856961678E+03    0.48593E-04   -0.21507E-05  8496   0.446E-02    0.187E-01
DAV:  54    -0.213856806556E+03    0.15512E-03   -0.77625E-05  8944   0.830E-02    0.188E-01
DAV:  55    -0.213855638847E+03    0.11677E-02   -0.20393E-03 16880   0.362E-01    0.212E-01
DAV:  56    -0.213855873834E+03   -0.23499E-03   -0.28534E-04 16960   0.128E-01    0.216E-01
DAV:  57    -0.213856254719E+03   -0.38089E-03   -0.32269E-04 10800   0.173E-01    0.215E-01
DAV:  58    -0.213856021298E+03    0.23342E-03   -0.52105E-05 10464   0.748E-02    0.227E-01
DAV:  59    -0.213856138593E+03   -0.11730E-03   -0.36392E-05  9064   0.696E-02    0.220E-01
DAV:  60    -0.213857099685E+03   -0.96109E-03   -0.15059E-03 16440   0.336E-01    0.191E-01
DAV:  61    -0.213857834880E+03   -0.73520E-03   -0.17688E-03 16848   0.332E-01    0.173E-01
DAV:  62    -0.213858166689E+03   -0.33181E-03   -0.23511E-04 16232   0.122E-01    0.149E-01
DAV:  63    -0.213858530142E+03   -0.36345E-03   -0.24210E-04 10584   0.138E-01    0.131E-01
DAV:  64    -0.213858715533E+03   -0.18539E-03   -0.25103E-04 13640   0.106E-01    0.130E-01
DAV:  65    -0.213859153780E+03   -0.43825E-03   -0.64826E-04 13336   0.211E-01    0.119E-01
DAV:  66    -0.213859306920E+03   -0.15314E-03   -0.26784E-04 13680   0.105E-01    0.117E-01
DAV:  67    -0.213859369329E+03   -0.62408E-04   -0.39824E-05 10304   0.611E-02    0.114E-01
DAV:  68    -0.213859500540E+03   -0.13121E-03   -0.81461E-05  9160   0.779E-02    0.113E-01
DAV:  69    -0.213859699802E+03   -0.19926E-03   -0.18405E-04 10784   0.105E-01    0.108E-01
DAV:  70    -0.213859793222E+03   -0.93420E-04   -0.12828E-04 12648   0.736E-02    0.108E-01
DAV:  71    -0.213859836340E+03   -0.43118E-04   -0.22614E-05  8128   0.554E-02    0.109E-01
DAV:  72    -0.213860228257E+03   -0.39192E-03   -0.88071E-04 13568   0.236E-01    0.104E-01
DAV:  73    -0.213860292680E+03   -0.64423E-04   -0.18252E-04 14112   0.787E-02    0.100E-01
DAV:  74    -0.213860155214E+03    0.13747E-03   -0.88040E-05  8208   0.101E-01    0.998E-02
DAV:  75    -0.213860197729E+03   -0.42514E-04   -0.97703E-06  6168   0.483E-02    0.100E-01
DAV:  76    -0.213860204185E+03   -0.64566E-05   -0.52646E-06  6416   0.294E-02
   1 F= -.21386020E+03 E0= -.21386020E+03  d E =-.193562E-75  mag=     4.0000
```

This is critic2's table, with the atoms in order of atomic number. Volumes are in bohr³, each of 0.14818 Å³. The last column has the valence electrons in each basin, and the columns cp, ncp and mult, which label the sites, aren't used. Nor are Pop and Lap, the sums of the whole density and its Laplacian, which the cusps spoil.

```
* Integrated atomic properties
# Integrable properties 1 to 4
# Id   cp   ncp   Name  Z   mult     Volume            Pop             Lap          electrons
  1    1    1      Cl   17  --   1.86628766E+02  1.76494900E+01  4.10095649E-01  7.56895167E+00
  2    2    2      Cl   17  --   1.89447309E+02  1.79059243E+01 -6.60498176E-01  7.58385386E+00
  3    3    1      Cl   17  --   1.86623624E+02  1.76493468E+01  4.11252598E-01  7.56882952E+00
  4    4    3      Cl   17  --   1.92207081E+02  1.75406899E+01 -1.12519927E-01  7.63623098E+00
  5    5    4      Cl   17  --   1.93065461E+02  1.71920101E+01  1.52311294E-01  7.56473595E+00
  6    6    2      Cl   17  --   1.89449126E+02  1.79059876E+01 -6.58285917E-01  7.58389709E+00
  7    7    5      Cl   17  --   1.94303835E+02  1.75153471E+01  6.45987688E-01  7.62804163E+00
  8    8    3      Cl   17  --   1.92207781E+02  1.75406636E+01 -1.09326696E-01  7.63620661E+00
  9    9    6      Cl   17  --   1.86609988E+02  1.77481962E+01 -3.69337967E-01  7.56655727E+00
  10   10   6      Cl   17  --   1.86610809E+02  1.77482304E+01 -3.68808176E-01  7.56658836E+00
  11   11   7      Cl   17  --   1.78619331E+02  1.76535991E+01 -7.08154143E-03  7.68150016E+00
  12   12   8      Cl   17  --   1.84787192E+02  1.75684452E+01 -3.85914934E-01  7.68278484E+00
  13   13   5      Cl   17  --   1.94295492E+02  1.75151921E+01  6.45039850E-01  7.62790631E+00
  14   14   4      Cl   17  --   1.93066183E+02  1.71920371E+01  1.51793987E-01  7.56476304E+00
  15   15   7      Cl   17  --   1.78618492E+02  1.76535979E+01 -7.25336537E-03  7.68148419E+00
  16   16   8      Cl   17  --   1.84787183E+02  1.75684205E+01 -3.86317693E-01  7.68276521E+00
  17   17   9      V    23  --   6.27165686E+01  2.11815114E+01  2.84742031E-01  1.12203143E+01
  18   18   9      V    23  --   6.27120648E+01  2.11813341E+01  2.82598999E-01  1.12202175E+01
  19   19   10     Mn   25  --   7.36137187E+01  2.29591077E+01 -2.06983585E-02  1.35609727E+01
  20   20   10     Mn   25  --   7.36138915E+01  2.29590960E+01 -2.07677726E-02  1.35609782E+01
  21   21   11     Fe   26  --   6.12760469E+01  2.36467338E+01  6.14243321E-02  1.43061920E+01
  22   22   11     Fe   26  --   6.12760924E+01  2.36467372E+01  6.15640946E-02  1.43062296E+01
------------------------------------------------------------------------------------------------
  Sum                            3.40653604E+03  4.17121698E+02 -1.37150916E-11  2.00000001E+02
```

critic2 took 11.1 s, reading the grids included, with 16 threads (AMD EPYC).

The basins hold 200.000 of the cell's 200 valence electrons, and fill 504.80 of its 504.80 Å³. An atom's charge is the valence count that the calculation gives it, less the electrons N in its basin. Its radius is that of a sphere of the basin's volume.

The moments are sums of VASP's spin density in soft-edged spheres round the atoms, as large as can be without overlapping (radii Cl 1.06 Å, V 1.06 Å, Mn 1.10 Å, Fe 1.07 Å). They miss the spin between the spheres, so they can lie below VASP's projected moments.

| Site | Atoms | Fractional position | Valence | N | Charge (e) | Volume (Å³) | Radius (Å) | Moment in a sphere (μB) |
| --- | --- | --- | --- | --- | --- | --- | --- | --- |
| Mn | 2 | 0.247 0.429 0.069 | 15 | 13.561 | +1.439 | 10.91 | 1.38 | +4.43, +4.43 |
| V | 2 | 0.245 0.692 0.806 | 13 | 11.220 | +1.780 | 9.29 | 1.30 | +1.74, +1.74 |
| Fe | 2 | 0.744 0.052 0.437 | 16 | 14.306 | +1.694 | 9.08 | 1.29 | -4.09, -4.09 |
| Cl1 | 2 | 0.973 0.357 0.373 | 7 | 7.569 | -0.569 | 27.66 | 1.88 | -0.10, -0.10 |
| Cl2 | 2 | 0.526 0.007 0.256 | 7 | 7.584 | -0.584 | 28.07 | 1.89 | -0.10, -0.10 |
| Cl3 | 2 | 0.486 0.517 0.754 | 7 | 7.636 | -0.636 | 28.48 | 1.89 | +0.02, +0.02 |
| Cl4 | 2 | 0.512 0.230 0.507 | 7 | 7.565 | -0.565 | 28.61 | 1.90 | -0.20, -0.20 |
| Cl5 | 2 | 0.979 0.136 0.125 | 7 | 7.628 | -0.628 | 28.79 | 1.90 | +0.01, +0.01 |
| Cl6 | 2 | 0.008 0.122 0.611 | 7 | 7.567 | -0.567 | 27.65 | 1.88 | -0.20, -0.20 |
| Cl7 | 2 | 0.484 0.743 0.992 | 7 | 7.681 | -0.681 | 26.47 | 1.85 | +0.04, +0.04 |
| Cl8 | 2 | 0.008 0.388 0.870 | 7 | 7.683 | -0.683 | 27.38 | 1.87 | +0.05, +0.05 |

For an error bar the charges were found again in r²SCAN+U with lighter settings: 500 eV, a 2×2×1 mesh, a grid of 90×100×180 points and no rVV10.

```
* Integrated atomic properties
# Integrable properties 1 to 4
# Id   cp   ncp   Name  Z   mult     Volume            Pop             Lap          electrons
  1    1    1      Cl   17  --   1.87106151E+02  1.72051731E+01  1.92827810E-01  7.58734822E+00
  2    2    2      Cl   17  --   1.89221852E+02  1.73722754E+01  5.44480407E-01  7.57340144E+00
  3    3    1      Cl   17  --   1.87106151E+02  1.72051731E+01  1.92827810E-01  7.58734822E+00
  4    4    3      Cl   17  --   1.91782729E+02  1.74402785E+01 -1.43198909E+00  7.62377381E+00
  5    5    4      Cl   17  --   1.92980146E+02  1.84816592E+01  3.85168016E-01  7.56495804E+00
  6    6    2      Cl   17  --   1.89221852E+02  1.73722754E+01  5.44480407E-01  7.57340144E+00
  7    7    5      Cl   17  --   1.94661429E+02  1.71519990E+01 -4.49081721E-01  7.63747839E+00
  8    8    3      Cl   17  --   1.91782729E+02  1.74402785E+01 -1.43198909E+00  7.62377381E+00
  9    9    6      Cl   17  --   1.86733170E+02  1.74509311E+01 -1.09993742E+00  7.56919206E+00
  10   10   6      Cl   17  --   1.86733170E+02  1.74509311E+01 -1.09993742E+00  7.56919206E+00
  11   11   7      Cl   17  --   1.78859779E+02  1.71583296E+01 -1.26723388E-01  7.69124773E+00
  12   12   8      Cl   17  --   1.84800795E+02  1.73897833E+01  3.67651764E-01  7.67800197E+00
  13   13   5      Cl   17  --   1.94661429E+02  1.71519990E+01 -4.49081721E-01  7.63747839E+00
  14   14   4      Cl   17  --   1.92980146E+02  1.84816592E+01  3.85168016E-01  7.56495804E+00
  15   15   7      Cl   17  --   1.78859779E+02  1.71583296E+01 -1.26723388E-01  7.69124773E+00
  16   16   8      Cl   17  --   1.84800795E+02  1.73897833E+01  3.67651764E-01  7.67800197E+00
  17   17   9      V    23  --   6.26295889E+01  2.49516920E+01  1.31175221E+00  1.12172514E+01
  18   18   9      V    23  --   6.26295889E+01  2.49516920E+01  1.31175221E+00  1.12172514E+01
  19   19   10     Mn   25  --   7.34104561E+01  2.28859189E+01 -2.95759951E-02  1.35559265E+01
  20   20   10     Mn   25  --   7.34104561E+01  2.28859189E+01 -2.95759951E-02  1.35559265E+01
  21   21   11     Fe   26  --   6.10819221E+01  2.46305512E+01  3.35427406E-01  1.43014199E+01
  22   22   11     Fe   26  --   6.10819221E+01  2.46305512E+01  3.35427406E-01  1.43014199E+01
------------------------------------------------------------------------------------------------
  Sum                            3.40653604E+03  4.24237183E+02 -6.30245856E-12  1.99999999E+02
```

critic2 took 3.3 s, reading the grids included, with 16 threads (AMD EPYC).

The error bar is the size of the change in each element's mean. It covers the settings, but neither the functional nor the choice of how to divide space.

| Element | First run (e) | Lighter settings (e) | ± |
| --- | --- | --- | --- |
| Mn | +1.439 | +1.444 | 0.005 |
| V | +1.780 | +1.783 | 0.003 |
| Fe | +1.694 | +1.699 | 0.005 |
| Cl | -0.614 | -0.616 | 0.002 |

Hirshfeld's rule divides space otherwise. It shares the density at each point among the atoms in proportion to their free, neutral densities, and usually gives smaller charges. Here it was applied to the smooth valence density of the first run.

```
* Integrated atomic properties
# Integrable properties 1 to 4
# Id   cp   ncp   Name  Z   mult     Volume            Pop             Lap          electrons
  1    1    1      Cl   17  --   1.61730919E+02  1.71708703E+01 -8.11603415E-01  7.09775039E+00
  2    2    2      Cl   17  --   1.62991432E+02  1.74272540E+01 -8.07889495E-01  7.11261721E+00
  3    3    1      Cl   17  --   1.61730919E+02  1.71706634E+01 -8.11759659E-01  7.09755182E+00
  4    4    3      Cl   17  --   1.61816078E+02  1.70266307E+01 -8.91064936E-01  7.12933533E+00
  5    5    4      Cl   17  --   1.68195501E+02  1.67382355E+01 -7.20009767E-01  7.11833241E+00
  6    6    2      Cl   17  --   1.62991432E+02  1.74273780E+01 -8.07720374E-01  7.11273237E+00
  7    7    5      Cl   17  --   1.63283449E+02  1.70002606E+01 -8.91965647E-01  7.12017741E+00
  8    8    3      Cl   17  --   1.61816078E+02  1.70266120E+01 -8.91064400E-01  7.12932013E+00
  9    9    6      Cl   17  --   1.61974361E+02  1.72923892E+01 -7.35561418E-01  7.11811193E+00
  10   10   6      Cl   17  --   1.61974361E+02  1.72924196E+01 -7.35578261E-01  7.11813705E+00
  11   11   7      Cl   17  --   1.45922858E+02  1.70421282E+01 -1.11555807E+00  7.07783993E+00
  12   12   8      Cl   17  --   1.51773262E+02  1.69624313E+01 -1.08678140E+00  7.08442987E+00
  13   13   5      Cl   17  --   1.63283449E+02  1.70001179E+01 -8.91911064E-01  7.12004851E+00
  14   14   4      Cl   17  --   1.68195501E+02  1.67382581E+01 -7.20021979E-01  7.11835404E+00
  15   15   7      Cl   17  --   1.45922858E+02  1.70421742E+01 -1.11541144E+00  7.07788389E+00
  16   16   8      Cl   17  --   1.51773262E+02  1.69623594E+01 -1.08694717E+00  7.08434408E+00
  17   17   9      V    23  --   1.47332576E+02  2.27472380E+01  2.80816448E+00  1.27644568E+01
  18   18   9      V    23  --   1.47332576E+02  2.27470639E+01  2.80820101E+00  1.27643580E+01
  19   19   10     Mn   25  --   1.47263589E+02  2.41756026E+01  2.15402934E+00  1.47616236E+01
  20   20   10     Mn   25  --   1.47263589E+02  2.41755783E+01  2.15403677E+00  1.47616195E+01
  21   21   11     Fe   26  --   1.30983992E+02  2.49780130E+01  2.09821187E+00  1.56154694E+01
  22   22   11     Fe   26  --   1.30983992E+02  2.49780199E+01  2.09820502E+00  1.56155073E+01
------------------------------------------------------------------------------------------------
  Sum                            3.40653604E+03  4.17121698E+02 -6.24034158E-12  2.00000001E+02
```

critic2 took 17.5 s, reading the grids included, with 16 threads (AMD EPYC).

| Element | Valence | Mean N | Hirshfeld charge (e) | Bader charge (e) |
| --- | --- | --- | --- | --- |
| Mn | 15 | 14.762 | +0.238 | +1.439 |
| V | 13 | 12.764 | +0.236 | +1.780 |
| Fe | 16 | 15.616 | +0.384 | +1.694 |
| Cl | 7 | 7.107 | -0.107 | -0.614 |

The nominal charges are oxidation states that were assumed with the composition, and not calculated, so they need not be this structure's. Against them the mean Bader charges are Mn +1.44 for +2 (72%), V +1.78 for +4 (44%), Fe +1.69 for +2 (85%) and Cl -0.61 for -1 (61%).

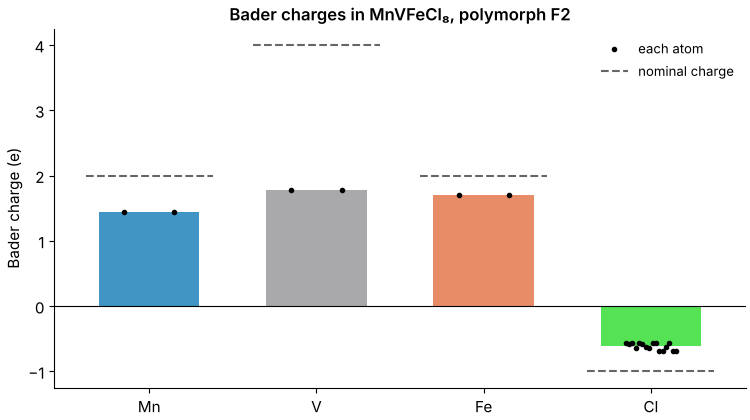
Ordering F2-1 (P-1). The Bader charge of each atom (dots) and each element's mean (bars), with the assumed nominal charges (dashed).

Neighbours are pairs with no third atom in the sphere that they span, and within 1.2 times either atom's nearest distance, with each distance scaled by the two covalent radii. A contact with under a fifth of the density of the densest one between the same elements is left out, as is one whose line dips twice. Along each pair's straight line the density of all electrons was interpolated, and its least value found. That lies close to the bond critical point of an unbent bond. It is low where closed shells touch, and higher where electrons are shared. Its place divides the distance into two radii.

| Pair | Distance (Å) | In the cell | Least density (e/Å³) | First radius (Å) | Second radius (Å) |
| --- | --- | --- | --- | --- | --- |
| Fe–Cl2 | 2.352 | 2 | 0.462 | 1.06 | 1.29 |
| Fe–Cl4 | 2.360 | 2 | 0.454 | 1.06 | 1.30 |
| Fe–Cl6 | 2.374 | 2 | 0.441 | 1.07 | 1.31 |
| Fe–Cl6 | 2.396 | 2 | 0.421 | 1.08 | 1.32 |
| Fe–Cl4 | 2.410 | 2 | 0.408 | 1.08 | 1.33 |
| Fe–Cl1 | 2.442 | 2 | 0.381 | 1.10 | 1.34 |
| V–Cl1 | 2.327 | 2 | 0.473 | 1.05 | 1.28 |
| V–Cl5 | 2.341 | 2 | 0.462 | 1.05 | 1.29 |
| V–Cl3 | 2.351 | 2 | 0.453 | 1.06 | 1.29 |
| V–Cl2 | 2.408 | 2 | 0.377 | 1.06 | 1.35 |
| V–Cl7 | 2.450 | 2 | 0.353 | 1.08 | 1.37 |
| V–Cl8 | 2.457 | 2 | 0.334 | 1.08 | 1.38 |
| Mn–Cl3 | 2.435 | 2 | 0.366 | 1.10 | 1.34 |
| Mn–Cl5 | 2.444 | 2 | 0.360 | 1.10 | 1.34 |
| Mn–Cl8 | 2.512 | 2 | 0.312 | 1.13 | 1.38 |
| Mn–Cl7 | 2.530 | 2 | 0.299 | 1.14 | 1.39 |
| Mn–Cl7 | 2.580 | 2 | 0.269 | 1.16 | 1.42 |
| Mn–Cl8 | 2.586 | 2 | 0.267 | 1.16 | 1.42 |

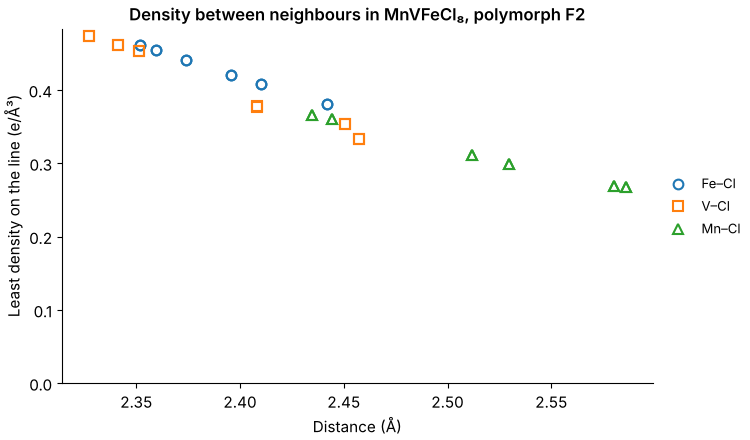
Ordering F2-1 (P-1). The least electron density on the straight line between each pair of neighbours, against their distance.

This is the density in e/Å³ along the densest contact of each pair of elements, against the share of the way from the first atom to the second.

| Share | Fe–Cl, 2.35 Å | V–Cl, 2.33 Å | Mn–Cl, 2.43 Å |
| --- | --- | --- | --- |
| 0.15 | 20.7 | 11.9 | 17 |
| 0.20 | 9.83 | 7.4 | 8.35 |
| 0.25 | 4.08 | 3.7 | 3.53 |
| 0.30 | 1.73 | 1.72 | 1.5 |
| 0.35 | 0.846 | 0.861 | 0.714 |
| 0.40 | 0.536 | 0.541 | 0.433 |
| 0.45 | 0.462 | 0.473 | 0.366 |
| 0.50 | 0.506 | 0.531 | 0.407 |
| 0.55 | 0.634 | 0.673 | 0.525 |
| 0.60 | 0.844 | 0.896 | 0.727 |
| 0.65 | 1.15 | 1.21 | 1.03 |
| 0.70 | 1.54 | 1.6 | 1.43 |
| 0.75 | 1.93 | 1.99 | 1.85 |
| 0.80 | 2.53 | 2.62 | 2.38 |
| 0.85 | 7.04 | 7.43 | 5.98 |

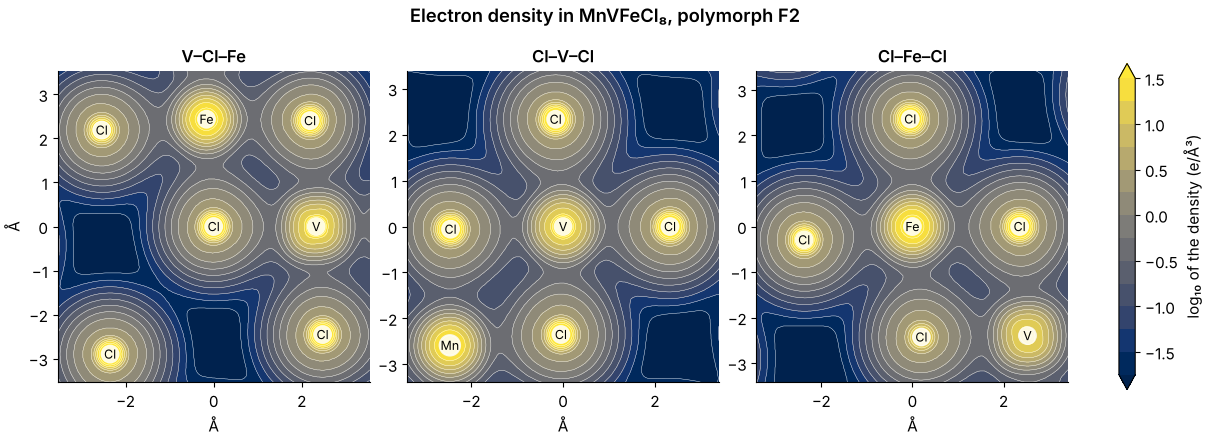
Ordering F2-1 (P-1). The density of all electrons in planes through V–Cl–Fe, Cl–V–Cl and Cl–Fe–Cl, with contours a quarter of a decade apart. Atoms within 0.35 Å of a plane are labelled.

The electron localisation function, ELF, is near 1 where electrons pair, 0.5 in a uniform gas, and near 0 between closed shells. It was found from the smooth valence orbitals, as the mean of the two spins', on a grid of 40×48×80 points, so it is only qualitative near a nucleus, and means nothing inside the cores. These are its values along the same lines.

| Share | Fe–Cl | V–Cl | Mn–Cl |
| --- | --- | --- | --- |
| 0.25 | 0.57 | 0.69 | 0.64 |
| 0.30 | 0.38 | 0.49 | 0.40 |
| 0.35 | 0.21 | 0.24 | 0.18 |
| 0.40 | 0.18 | 0.13 | 0.12 |
| 0.45 | 0.31 | 0.22 | 0.22 |
| 0.50 | 0.52 | 0.50 | 0.45 |
| 0.55 | 0.71 | 0.75 | 0.67 |
| 0.60 | 0.83 | 0.85 | 0.81 |
| 0.65 | 0.86 | 0.88 | 0.86 |
| 0.70 | 0.86 | 0.87 | 0.87 |
| 0.75 | 0.82 | 0.82 | 0.84 |

| Pair | Mean ELF where the density is least |
| --- | --- |
| Fe–Cl | 0.31 |
| V–Cl | 0.18 |
| Mn–Cl | 0.20 |

Its maxima above 0.6 that lie over 0.45 Å from every nucleus mark bonding pairs, lone pairs, or the closed outer shell of an anion or a cation. One this close to a heavy atom can lie inside its core. In a void with almost no density the function is unreliable. Those over 0.5 Å beyond the nearest atom's covalent radius aren't listed. This is the highest beside each site.

| Nearest site | ELF | Fractional position | Distance (Å) | Next nearest | Its distance (Å) |
| --- | --- | --- | --- | --- | --- |
| Cl2 | 0.91 | 0.600 0.000 0.738 | 0.78 | Fe | 2.68 |
| Cl7 | 0.91 | 0.525 0.854 0.012 | 0.78 | V | 2.83 |
| Cl8 | 0.91 | 0.975 0.292 0.838 | 0.74 | V | 2.93 |
| Cl6 | 0.91 | 0.950 0.083 0.662 | 0.78 | Fe | 2.79 |
| Cl3 | 0.91 | 0.475 0.438 0.300 | 0.78 | V | 2.67 |
| Cl4 | 0.91 | 0.575 0.292 0.562 | 0.78 | Fe | 2.67 |
| Cl1 | 0.91 | 0.100 0.354 0.375 | 0.79 | V | 2.73 |
| Cl5 | 0.91 | 0.025 0.062 0.162 | 0.78 | V | 2.81 |
| V | 0.83 | 0.675 0.250 0.175 | 0.56 | Cl2 | 2.05 |
| Mn | 0.72 | 0.700 0.604 0.938 | 0.47 | Cl7 | 2.06 |

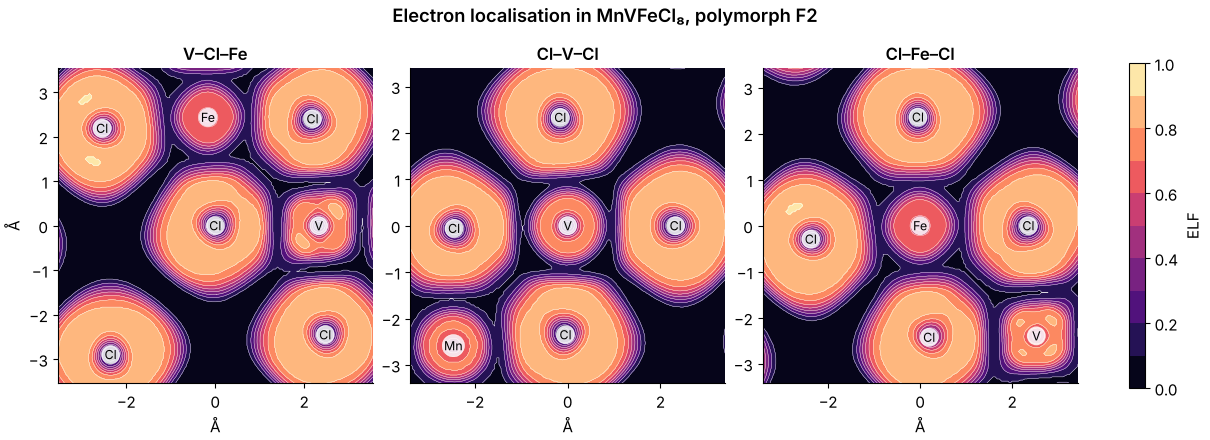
Ordering F2-1 (P-1). The electron localisation function of the valence electrons in planes through V–Cl–Fe, Cl–V–Cl and Cl–Fe–Cl. Atoms within 0.35 Å of a plane are labelled, and values inside their cores mean nothing. Any specks or ragged edges where the density is low are numerical noise.

VASP averages an electron's electrostatic energy in the smooth density over a small sphere round each nucleus. Between atoms of one element, a lower energy tends to bind the core electrons more tightly. It isn't a core level, which also feels exchange and correlation, and the true shape of the atom's own shells inside its sphere. So calculated core levels can split by more or less. These are VASP's values in eV, with the atoms in order of atomic number.

```
 average (electrostatic) potential at core
       1-150.8480       2-150.7015       3-150.8503       4-150.4448       5-150.7768
       6-150.6991       7-150.5571       8-150.4453       9-150.7620      10-150.7623
      11-151.0060      12-150.9217      13-150.5580      14-150.7769      15-151.0047
      16-150.9242      17-104.1397      18-104.1412      19 -95.8975      20 -95.8972
      21 -96.4510      22 -96.4507
```

| Site | Energy at the core (eV) | Below the element's mean (eV) | Madelung potential of the Bader charges (V) | Of the nominal charges (V) |
| --- | --- | --- | --- | --- |
| Mn | -95.897 | 0.00 | -10.25 | -10.35 |
| V | -104.140 | 0.00 | -13.42 | -26.64 |
| Fe | -96.451 | 0.00 | -13.11 | -21.57 |
| Cl1 | -150.849 | +0.10 | +6.05 | +8.68 |
| Cl2 | -150.700 | -0.05 | +6.29 | +10.61 |
| Cl3 | -150.445 | -0.31 | +6.50 | +12.02 |
| Cl4 | -150.777 | +0.02 | +5.73 | +3.69 |
| Cl5 | -150.558 | -0.19 | +6.57 | +14.31 |
| Cl6 | -150.762 | +0.01 | +5.95 | +4.83 |
| Cl7 | -151.005 | +0.25 | +8.18 | +17.03 |
| Cl8 | -150.923 | +0.17 | +8.01 | +15.62 |

The Madelung potentials are Ewald sums over point charges at the other nuclei. A higher one binds electrons more tightly, but it leaves out the atom's own charge and the shapes of its neighbours, so it need not follow small shifts. Their energy, E = ½ Σ qV, is -4.27 eV per atom with the Bader charges and -11.69 with the nominal ones.

### Means over the orderings

The weights are scaled to add to one: 0.506 and 0.494. The spread is the weighted standard deviation.

| Element | Bader charge (e) | Spread between orderings (e) | Volume (Å³) |
| --- | --- | --- | --- |
| Mn | +1.439 | 0.000 | 10.91 |
| V | +1.783 | 0.003 | 9.27 |
| Fe | +1.697 | 0.003 | 9.06 |
| Cl | -0.615 | 0.001 | 27.92 |

| Pair | Distance (Å) | Least density (e/Å³) | Orderings that have it |
| --- | --- | --- | --- |
| Fe–Cl | 2.390 | 0.428 | F2-13 (P1) and F2-1 (P-1) |
| V–Cl | 2.388 | 0.409 | F2-13 (P1) and F2-1 (P-1) |
| Mn–Cl | 2.516 | 0.311 | F2-13 (P1) and F2-1 (P-1) |

## Thermal expansion and heat capacity of polymorph F2

The phonons here are calculated in the learned interatomic potential that was used for the structure search.

A harmonic crystal doesn't expand. A real one does because its frequencies change with strain, so that straining it can lower the phonons' free energy at the cost of some elastic energy. Two routes are taken. The first expands to first order about the static structure, which gives every direction. The second finds the least of the free energy over several volumes, which also gives the bulk modulus against temperature, but it keeps the static shape of the cell at each volume. Neither includes the change of frequency that the phonons' own amplitudes bring.

Polymorph F2 is an ensemble of orderings. The values are for ordering F2-13 (P1, 44 atoms) and ordering F2-1 (P-1, 22 atoms), which stand for 51% and 49% of its weight at 300 K, each for itself and for any uncalculated orderings that are assigned to it. Its values are their averages with those weights, scaled to add up to one, at every temperature, and a spread is their weighted standard deviation. Each is a periodic ordering, so disorder within a crystal isn't included.

### Ordering F2-13

The ordering (P1, 44 atoms) was taken from DFT and relaxed again in the learned potential, since phonons need a structure at rest in the forces that are used. Its volume went from 22.979 to 22.869 Å³ per atom, a change of −0.5%, and the furthest that an atom moved within the cell was 0.090 Å. The conventional cell is then a = 7.962, b = 10.660 and c = 12.679 Å, with α = 106.4°, β = 97.4° and γ = 98.0°.

The force constants come from moving each of the 44 atoms of the primitive cell by ±0.02 Å along three axes, in a supercell of 1716 atoms whose shortest repeat is 36.3 Å. On a mesh of 10×8×6 wave vectors, which avoids Γ, the frequencies reach 11.30 THz and average 5.63 THz. The lowest is 0.15 THz, so none is imaginary.

The mesh's modes are spread as follows, per atom of the crystal. Each mode is divided among the elements by their shares of its kinetic energy.

| Frequency (THz) | All | Cl | V | Mn | Fe |
| --- | --- | --- | --- | --- | --- |
| 0.00 to 0.38 | 0.0017 | 0.0011 | 0.0002 | 0.0002 | 0.0002 |
| 0.38 to 0.75 | 0.0130 | 0.0082 | 0.0014 | 0.0017 | 0.0016 |
| 0.75 to 1.13 | 0.0371 | 0.0234 | 0.0040 | 0.0049 | 0.0048 |
| 1.13 to 1.51 | 0.0794 | 0.0489 | 0.0074 | 0.0136 | 0.0096 |
| 1.51 to 1.88 | 0.1159 | 0.0674 | 0.0087 | 0.0254 | 0.0143 |
| 1.88 to 2.26 | 0.1081 | 0.0630 | 0.0097 | 0.0176 | 0.0178 |
| 2.26 to 2.64 | 0.1045 | 0.0666 | 0.0096 | 0.0129 | 0.0154 |
| 2.64 to 3.01 | 0.1491 | 0.1135 | 0.0073 | 0.0167 | 0.0116 |
| 3.01 to 3.39 | 0.1644 | 0.1143 | 0.0147 | 0.0167 | 0.0187 |
| 3.39 to 3.77 | 0.1376 | 0.1029 | 0.0140 | 0.0123 | 0.0084 |
| 3.77 to 4.14 | 0.1058 | 0.0794 | 0.0081 | 0.0124 | 0.0058 |
| 4.14 to 4.52 | 0.1461 | 0.1046 | 0.0090 | 0.0202 | 0.0123 |
| 4.52 to 4.90 | 0.1225 | 0.0880 | 0.0068 | 0.0122 | 0.0155 |
| 4.90 to 5.27 | 0.1781 | 0.1337 | 0.0138 | 0.0085 | 0.0221 |
| 5.27 to 5.65 | 0.1137 | 0.0934 | 0.0074 | 0.0051 | 0.0078 |
| 5.65 to 6.03 | 0.0797 | 0.0718 | 0.0018 | 0.0032 | 0.0030 |
| 6.03 to 6.40 | 0.0954 | 0.0863 | 0.0019 | 0.0048 | 0.0024 |
| 6.40 to 6.78 | 0.1335 | 0.1176 | 0.0029 | 0.0105 | 0.0025 |
| 6.78 to 7.16 | 0.1580 | 0.1365 | 0.0043 | 0.0118 | 0.0054 |
| 7.16 to 7.53 | 0.1277 | 0.1040 | 0.0042 | 0.0136 | 0.0059 |
| 7.53 to 7.91 | 0.1193 | 0.0934 | 0.0044 | 0.0144 | 0.0072 |
| 7.91 to 8.29 | 0.0902 | 0.0679 | 0.0028 | 0.0122 | 0.0074 |
| 8.29 to 8.66 | 0.1368 | 0.1112 | 0.0041 | 0.0089 | 0.0126 |
| 8.66 to 9.04 | 0.1243 | 0.1065 | 0.0079 | 0.0024 | 0.0076 |
| 9.04 to 9.42 | 0.0722 | 0.0419 | 0.0091 | 0.0041 | 0.0170 |
| 9.42 to 9.79 | 0.0683 | 0.0384 | 0.0116 | 0.0028 | 0.0154 |
| 9.79 to 10.17 | 0.0663 | 0.0315 | 0.0248 | 0.0006 | 0.0093 |
| 10.17 to 10.55 | 0.0822 | 0.0369 | 0.0369 | 0.0015 | 0.0069 |
| 10.55 to 10.92 | 0.0541 | 0.0234 | 0.0267 | 0.0010 | 0.0029 |
| 10.92 to 11.30 | 0.0149 | 0.0062 | 0.0072 | 0.0003 | 0.0013 |

#### Heat capacity and entropy

With x = hν/kT, a mode adds k·x²eˣ/(eˣ − 1)² to the heat capacity, k[x/(eˣ − 1) − ln(1 − e⁻ˣ)] to the entropy, and hν/2 + kT ln(1 − e⁻ˣ) to the free energy. These are averaged over the mesh, and given per atom. The mean square frequency is 38.87 THz², which corresponds to a Debye temperature of (h/k)·√(5⟨ν²⟩/3) = 386 K.

| T (K) | Free energy (meV) | Energy (meV) | Entropy (k) | Cv (k) | Cv (J/(g K)) |
| --- | --- | --- | --- | --- | --- |
| 0 | 34.93 | 34.93 | 0.0000 | 0.0000 | 0.0000 |
| 30 | 34.81 | 35.21 | 0.1554 | 0.3435 | 0.0705 |
| 40 | 34.62 | 35.60 | 0.2837 | 0.5612 | 0.1153 |
| 50 | 34.31 | 36.18 | 0.4329 | 0.7847 | 0.1612 |
| 75 | 32.94 | 38.45 | 0.8527 | 1.3075 | 0.2685 |
| 100 | 30.63 | 41.74 | 1.2889 | 1.7262 | 0.3545 |
| 125 | 27.40 | 45.81 | 1.7091 | 2.0341 | 0.4177 |
| 150 | 23.29 | 50.44 | 2.1005 | 2.2546 | 0.4631 |
| 200 | 12.71 | 60.81 | 2.7908 | 2.5289 | 0.5194 |
| 250 | −0.61 | 72.06 | 3.3730 | 2.6802 | 0.5505 |
| 300 | −16.24 | 83.82 | 3.8703 | 2.7704 | 0.5690 |
| 350 | −33.86 | 95.88 | 4.3019 | 2.8278 | 0.5808 |
| 400 | −53.24 | 108.16 | 4.6822 | 2.8664 | 0.5887 |
| 450 | −74.15 | 120.57 | 5.0215 | 2.8934 | 0.5942 |
| 500 | −96.46 | 133.08 | 5.3274 | 2.9131 | 0.5983 |
| 600 | −144.73 | 158.30 | 5.8610 | 2.9391 | 0.6036 |
| 700 | −197.25 | 183.71 | 6.3154 | 2.9550 | 0.6069 |
| 800 | −253.41 | 209.22 | 6.7107 | 2.9654 | 0.6090 |
| 900 | −312.77 | 234.80 | 7.0604 | 2.9726 | 0.6105 |
| 1000 | −374.99 | 260.44 | 7.3739 | 2.9778 | 0.6116 |

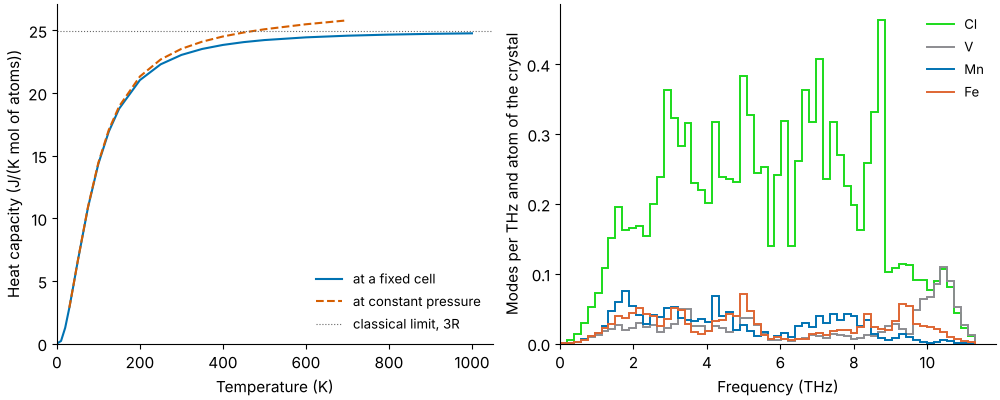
The lattice's heat capacity in ordering F2-13 (left), and the density of the phonons from which it comes, divided among the elements by their shares of each mode's kinetic energy (right). The curve at constant pressure ends before the strain from warming passes 1.7% in the mean or 3% in one direction.

#### Stiffness

The cell was strained by ±0.6% in each of the six Voigt directions, with shears as engineering strains, and its atoms were relaxed each time. x, y and z are the Cartesian axes in which the conventional cell's unit vectors are a = (1.000, 0.000, 0.000), b = (−0.140, 0.990, 0.000), c = (−0.128, −0.303, 0.944). Stresses are in GPa, and positive in tension.

| Strain | xx | yy | zz | yz | xz | xy | Energy (meV/atom) | Largest shift (Å) |
| --- | --- | --- | --- | --- | --- | --- | --- | --- |
| +xx | 0.157 | 0.091 | 0.099 | 0.015 | 0.031 | 0.029 | 0.068 | 0.014 |
| −xx | −0.167 | −0.095 | −0.105 | −0.015 | −0.028 | −0.028 | 0.071 | 0.013 |
| +yy | 0.090 | 0.245 | 0.094 | −0.046 | 0.008 | 0.054 | 0.105 | 0.016 |
| −yy | −0.095 | −0.251 | −0.098 | 0.048 | −0.008 | −0.053 | 0.110 | 0.016 |
| +zz | 0.099 | 0.094 | 0.248 | −0.036 | 0.074 | −0.005 | 0.110 | 0.014 |
| −zz | −0.104 | −0.098 | −0.259 | 0.035 | −0.076 | 0.008 | 0.114 | 0.014 |
| +yz | 0.015 | −0.048 | −0.037 | 0.092 | −0.004 | 0.011 | 0.043 | 0.010 |
| −yz | −0.015 | 0.046 | 0.034 | −0.093 | 0.004 | −0.011 | 0.043 | 0.010 |
| +xz | 0.029 | 0.008 | 0.074 | −0.004 | 0.095 | 0.014 | 0.044 | 0.006 |
| −xz | −0.031 | −0.008 | −0.076 | 0.004 | −0.095 | −0.014 | 0.044 | 0.006 |
| +xy | 0.028 | 0.052 | −0.007 | 0.011 | 0.014 | 0.090 | 0.041 | 0.008 |
| −xy | −0.029 | −0.054 | 0.006 | −0.011 | −0.014 | −0.088 | 0.041 | 0.008 |

Each column of the stiffness is the difference between two such stresses over 0.012. So C₁₁ = (0.157 − (−0.167))/0.012 = 27.0 GPa. Making the matrix symmetric and giving it the relaxed structure's symmetry changes no entry by more than 0.1 GPa.

| C (GPa) | xx | yy | zz | yz | xz | xy |
| --- | --- | --- | --- | --- | --- | --- |
| xx | 27.0 | 15.4 | 16.9 | 2.5 | 5.0 | 4.8 |
| yy | 15.4 | 41.3 | 16.0 | −7.9 | 1.4 | 8.9 |
| zz | 16.9 | 16.0 | 42.3 | −5.9 | 12.5 | −1.1 |
| yz | 2.5 | −7.9 | −5.9 | 15.4 | −0.7 | 1.8 |
| xz | 5.0 | 1.4 | 12.5 | −0.7 | 15.9 | 2.3 |
| xy | 4.8 | 8.9 | −1.1 | 1.8 | 2.3 | 14.8 |

Its least eigenvalue is 6.5 GPa, so it resists every strain. Its inverse is the compliance S, and one over the sum of S's upper left nine entries is the static bulk modulus under even pressure, 18.6 GPa.

#### Grüneisen parameters

The force constants were calculated again in each of the twelve strained cells. A mode with eigenvector e and angular frequency ω then has γᵢ = −⟨e|∂D/∂εᵢ|e⟩/(2ω²) = −∂ln ω/∂εᵢ, where D is the dynamical matrix, and its volume parameter is the mean of γ along x, y and z. The optical modes at Γ are these. Modes within 0.005 THz share their mean. No separate long-range electric term is added to the phonons, so the splitting of longitudinal from transverse optical modes is missing at Γ and rough near it.

| Mode | THz | Mostly | γ xx | γ yy | γ zz | γ volume |
| --- | --- | --- | --- | --- | --- | --- |
| 4 | 1.25 | Cl 68% | 2.97 | 2.09 | 0.75 | 1.94 |
| 5 | 1.46 | Cl 58% | 0.48 | 1.13 | 4.26 | 1.95 |
| 6 | 1.50 | Cl 54% | 1.07 | 2.34 | 1.59 | 1.67 |
| 7 | 1.54 | Cl 66% | 1.71 | 0.99 | 4.19 | 2.30 |
| 8 | 1.63 | Cl 57% | 1.44 | 1.31 | 3.33 | 2.02 |
| 9 | 1.71 | Cl 54% | 2.02 | −1.74 | 2.83 | 1.04 |
| 10 | 1.92 | Cl 61% | 2.03 | −1.37 | 3.30 | 1.32 |
| 11 | 2.02 | Cl 58% | 0.81 | 1.63 | 1.42 | 1.29 |
| 12 | 2.03 | Cl 48% | 0.09 | 0.15 | 1.01 | 0.42 |
| 13 | 2.05 | Cl 62% | 0.49 | 0.81 | 1.31 | 0.87 |
| 14 | 2.09 | Cl 56% | 1.03 | 0.52 | 1.52 | 1.02 |
| 15 | 2.11 | Cl 64% | 1.66 | −1.41 | 3.52 | 1.26 |
| 16 | 2.18 | Cl 50% | 1.01 | 0.77 | 0.93 | 0.90 |
| 17 | 2.25 | Cl 56% | 1.30 | 0.28 | 1.22 | 0.94 |
| 18 | 2.40 | Cl 78% | 1.96 | 1.45 | 0.80 | 1.40 |
| 19 | 2.55 | Cl 60% | 0.67 | 0.46 | 1.41 | 0.85 |
| 20 | 2.74 | Cl 79% | 0.28 | 0.94 | 2.36 | 1.20 |
| 21 | 2.77 | Cl 78% | 1.55 | −3.09 | 4.28 | 0.91 |
| 22 | 2.79 | Cl 84% | 0.64 | 0.44 | 1.90 | 0.99 |
| 23 | 2.85 | Cl 62% | 0.86 | 0.36 | 2.26 | 1.16 |
| 24 | 2.91 | Cl 75% | 0.88 | 0.47 | 1.49 | 0.95 |
| 25 | 2.92 | Cl 83% | 0.91 | 0.74 | 1.65 | 1.10 |
| 26 | 2.96 | Cl 79% | 1.06 | 1.93 | 1.90 | 1.63 |
| 27 | 3.06 | Cl 59% | 0.81 | 0.31 | 1.65 | 0.92 |
| 28 | 3.12 | Cl 77% | 0.89 | 1.42 | 1.25 | 1.19 |
| 29 | 3.14 | Cl 80% | 0.72 | 1.51 | 0.68 | 0.97 |
| 30 | 3.17 | Cl 69% | 0.81 | 1.29 | 1.29 | 1.13 |
| 31 | 3.19 | Cl 70% | 0.83 | 1.29 | 0.89 | 1.00 |
| 32 | 3.26 | Cl 65% | 0.58 | 0.83 | 1.03 | 0.81 |
| 33 | 3.29 | Cl 58% | 1.10 | −0.40 | 1.52 | 0.74 |
| 34 | 3.31 | Cl 68% | 0.70 | 0.69 | 1.44 | 0.94 |
| 35 | 3.32 | Cl 72% | 0.60 | 0.56 | 1.61 | 0.92 |
| 36 | 3.41 | Cl 66% | 0.79 | 0.43 | 1.25 | 0.82 |
| 37 | 3.50 | Cl 62% | 0.48 | 0.77 | 1.12 | 0.79 |
| 38 | 3.62 | Cl 89% | 0.91 | 1.02 | 0.81 | 0.91 |
| 39 | 3.63 | Cl 72% | 0.06 | 1.18 | 1.01 | 0.75 |
| 40 | 3.68 | Cl 80% | 0.91 | 0.84 | 1.47 | 1.07 |
| 41 | 3.73 | Cl 80% | 0.65 | 0.95 | 1.05 | 0.88 |
| 42 | 3.75 | Cl 82% | 0.96 | 0.24 | 1.27 | 0.82 |
| 43 | 3.85 | Cl 72% | 0.50 | 0.69 | 0.79 | 0.66 |
| 44 | 4.12 | Cl 64% | 0.63 | 0.59 | 0.96 | 0.73 |
| 45 | 4.16 | Cl 73% | 1.07 | 1.09 | 1.62 | 1.26 |
| 46 | 4.20 | Cl 72% | 0.67 | 0.13 | 1.12 | 0.64 |
| 47 | 4.23 | Cl 77% | 0.94 | −0.65 | 2.25 | 0.85 |
| 48 | 4.31 | Cl 77% | 0.65 | 0.33 | 1.63 | 0.87 |
| 49 | 4.37 | Cl 71% | 0.91 | −1.26 | 2.30 | 0.65 |
| 50 | 4.38 | Cl 73% | 0.58 | −0.49 | 1.95 | 0.68 |
| 51 | 4.42 | Cl 68% | 0.50 | 0.59 | 0.66 | 0.58 |
| 52 | 4.46 | Cl 78% | 0.71 | 0.30 | 1.02 | 0.68 |
| 53 | 4.66 | Cl 63% | 0.65 | 0.84 | 0.65 | 0.71 |
| 54 | 4.68 | Cl 66% | 0.66 | 0.67 | 0.86 | 0.73 |
| 55 | 4.75 | Cl 76% | 0.30 | 0.47 | 1.11 | 0.63 |
| 56 | 4.85 | Cl 75% | 0.27 | 0.29 | 1.14 | 0.57 |
| 57 | 4.90 | Cl 77% | 0.50 | 0.76 | 0.80 | 0.69 |
| 58 | 4.94 | Cl 73% | 0.41 | 0.34 | 0.80 | 0.52 |
| 59 | 4.96 | Cl 71% | 0.19 | 0.49 | 0.44 | 0.38 |
| 60 | 4.99 | Cl 71% | −0.50 | 0.24 | 0.76 | 0.17 |
| 61 | 5.09 | Cl 77% | 0.48 | 0.18 | 0.85 | 0.50 |
| 62 | 5.14 | Cl 76% | 0.03 | 0.38 | 0.70 | 0.37 |
| 63 | 5.15 | Cl 79% | 0.49 | 0.46 | 0.86 | 0.60 |
| 64 | 5.24 | Cl 82% | 0.67 | 0.23 | 1.17 | 0.69 |
| 65 | 5.27 | Cl 89% | 0.50 | 0.34 | 1.04 | 0.63 |
| 66 | 5.36 | Cl 59% | 0.24 | 0.03 | 0.62 | 0.30 |
| 67 | 5.39 | Cl 76% | 0.54 | 0.35 | 0.77 | 0.55 |
| 68 | 5.49 | Cl 83% | 0.45 | 0.87 | 0.81 | 0.71 |
| 69 | 5.55 | Cl 90% | 0.41 | 0.62 | 0.38 | 0.47 |
| 70 | 5.68 | Cl 88% | 0.64 | 0.10 | 1.51 | 0.75 |
| 71 | 5.84 | Cl 86% | 0.18 | 0.68 | 1.00 | 0.62 |
| 72 | 5.91 | Cl 90% | 0.67 | 0.35 | 1.10 | 0.71 |
| 73 | 6.01 | Cl 93% | 0.57 | 0.53 | 1.07 | 0.73 |
| 74 | 6.08 | Cl 93% | 0.64 | 0.53 | 1.11 | 0.76 |
| 75 | 6.19 | Cl 84% | −0.36 | 0.87 | 1.26 | 0.59 |
| 76 | 6.22 | Cl 96% | 0.24 | 0.95 | 0.58 | 0.59 |
| 77 | 6.28 | Cl 90% | 0.52 | 0.61 | 1.07 | 0.73 |
| 78 | 6.45 | Cl 92% | 0.68 | 0.05 | 1.38 | 0.71 |
| 79 | 6.52 | Cl 85% | 0.38 | 0.95 | 0.91 | 0.75 |
| 80 | 6.58 | Cl 86% | 0.86 | 0.68 | 1.11 | 0.89 |
| 81 | 6.67 | Cl 89% | 0.62 | 0.37 | 1.31 | 0.77 |
| 82 | 6.75 | Cl 91% | 0.56 | 0.77 | 0.88 | 0.74 |
| 83 | 6.82 | Cl 89% | 0.58 | 1.06 | 0.63 | 0.76 |
| 84 | 6.83 | Cl 85% | 0.52 | 0.73 | 0.63 | 0.62 |
| 85 | 6.89 | Cl 87% | 0.46 | 1.12 | 0.67 | 0.75 |
| 86 | 6.92 | Cl 86% | 0.36 | 0.80 | 0.66 | 0.61 |
| 87 | 7.04 | Cl 88% | 0.61 | 0.88 | 0.93 | 0.81 |
| 88 | 7.06 | Cl 83% | 0.74 | 0.62 | 0.98 | 0.78 |
| 89 | 7.10 | Cl 87% | 0.53 | 0.96 | 0.75 | 0.75 |
| 90 | 7.11 | Cl 79% | 0.59 | 0.82 | 0.93 | 0.78 |
| 91 | 7.14 | Cl 91% | 0.56 | 0.78 | 0.94 | 0.76 |
| 92 | 7.17 | Cl 81% | 0.65 | 0.97 | 0.89 | 0.84 |
| 93 | 7.38 | Cl 80% | 0.55 | 0.90 | 0.86 | 0.77 |
| 94 | 7.40 | Cl 82% | 0.62 | 0.87 | 0.77 | 0.75 |
| 95 | 7.43 | Cl 84% | 0.71 | 0.85 | 0.71 | 0.76 |
| 96 | 7.52 | Cl 82% | 0.66 | 0.59 | 1.07 | 0.77 |
| 97 | 7.61 | Cl 77% | 0.73 | 0.66 | 0.86 | 0.75 |
| 98 | 7.70 | Cl 74% | 0.70 | 0.77 | 1.09 | 0.86 |
| 99 | 7.73 | Cl 78% | 0.79 | 0.48 | 0.76 | 0.68 |
| 100 | 7.78 | Cl 70% | 0.66 | 1.33 | 0.33 | 0.77 |
| 101 | 7.87 | Cl 80% | 0.27 | 0.59 | 1.00 | 0.62 |
| 102 | 7.94 | Cl 82% | 0.62 | 0.46 | 0.69 | 0.59 |
| 103 | 8.03 | Cl 73% | 0.51 | 1.00 | 0.26 | 0.59 |
| 104 | 8.23 | Cl 76% | 0.53 | 0.40 | 0.65 | 0.53 |
| 105 | 8.28 | Cl 76% | 0.45 | 0.18 | 0.72 | 0.45 |
| 106 | 8.33 | Cl 72% | 0.47 | 0.44 | 0.92 | 0.61 |
| 107 | 8.36 | Cl 68% | 0.42 | 0.52 | 0.69 | 0.55 |
| 108 | 8.43 | Cl 84% | 0.36 | 0.37 | 0.66 | 0.46 |
| 109 | 8.53 | Cl 79% | 0.28 | 0.42 | 0.75 | 0.48 |
| 110 | 8.60 | Cl 94% | 0.44 | 0.27 | 0.62 | 0.44 |
| 111 | 8.63 | Cl 95% | 0.29 | 0.38 | 0.43 | 0.37 |
| 112 | 8.72 | Cl 92% | 0.32 | 0.30 | 0.55 | 0.39 |
| 113 | 8.74 | Cl 91% | 0.34 | 0.35 | 0.57 | 0.42 |
| 114 | 8.80 | Cl 94% | 0.27 | 0.38 | 0.45 | 0.37 |
| 115 | 8.84 | Cl 86% | 0.25 | 0.24 | 0.58 | 0.36 |
| 116 | 8.91 | Cl 72% | 0.24 | 0.24 | 0.80 | 0.43 |
| 117 | 9.04 | Cl 69% | 0.39 | 0.23 | 0.67 | 0.43 |
| 118 | 9.14 | Cl 61% | −0.07 | 0.35 | 0.85 | 0.37 |
| 119 | 9.34 | Cl 54% | 0.21 | 0.64 | −0.08 | 0.26 |
| 120 | 9.43 | Cl 52% | 0.17 | 0.63 | 0.01 | 0.27 |
| 121 | 9.46 | Cl 66% | 0.26 | 0.24 | 0.70 | 0.40 |
| 122 | 9.67 | Cl 56% | 0.33 | 0.24 | 0.66 | 0.41 |
| 123 | 9.74 | Cl 46% | 0.35 | 0.37 | 0.79 | 0.50 |
| 124 | 9.91 | Cl 49% | 0.27 | 0.22 | 0.68 | 0.39 |
| 125 | 10.05 | Cl 45% | 0.41 | 0.53 | 0.34 | 0.42 |
| 126 | 10.12 | Cl 45% | 0.40 | 0.32 | 0.73 | 0.48 |
| 127 | 10.27 | V 45% | 0.22 | 0.27 | 0.80 | 0.43 |
| 128 | 10.41 | Cl 47% | 0.14 | 0.19 | 0.82 | 0.38 |
| 129 | 10.48 | Cl 45% | 0.07 | 0.39 | 0.74 | 0.40 |
| 130 | 10.54 | V 49% | 0.18 | 0.58 | 0.14 | 0.30 |
| 131 | 10.62 | V 51% | 0.20 | 0.48 | 0.25 | 0.31 |
| 132 | 10.79 | V 53% | 0.08 | 0.32 | 0.71 | 0.37 |

Over the whole mesh, with the branches numbered by frequency at each wave vector:

| Branch | Range (THz) | Mean γ | Its standard deviation | Heat capacity at 300 K (k) | Mostly |
| --- | --- | --- | --- | --- | --- |
| 1 | 0.15 to 1.16 | 2.41 | 0.61 | 0.999 | Cl 63% |
| 2 | 0.19 to 1.30 | 1.98 | 0.77 | 0.998 | Cl 63% |
| 3 | 0.33 to 1.41 | 2.04 | 0.78 | 0.997 | Cl 63% |
| 4 | 1.00 to 1.50 | 2.02 | 0.67 | 0.996 | Cl 63% |
| 5 | 1.16 to 1.58 | 1.94 | 0.69 | 0.996 | Cl 61% |
| 6 | 1.33 to 1.64 | 1.89 | 0.72 | 0.995 | Cl 60% |
| 7 | 1.40 to 1.71 | 1.95 | 0.77 | 0.995 | Cl 61% |
| 8 | 1.50 to 1.74 | 1.90 | 0.76 | 0.994 | Cl 61% |
| 9 | 1.59 to 1.86 | 1.66 | 0.73 | 0.994 | Cl 59% |
| 10 | 1.66 to 1.91 | 1.28 | 0.39 | 0.993 | Cl 54% |
| 11 | 1.75 to 2.01 | 1.15 | 0.22 | 0.993 | Cl 56% |
| 12 | 1.83 to 2.05 | 1.05 | 0.20 | 0.992 | Cl 58% |
| 13 | 1.84 to 2.13 | 0.95 | 0.19 | 0.991 | Cl 58% |
| 14 | 2.00 to 2.18 | 0.92 | 0.20 | 0.991 | Cl 58% |
| 15 | 2.06 to 2.25 | 0.95 | 0.14 | 0.990 | Cl 60% |
| 16 | 2.11 to 2.37 | 0.96 | 0.16 | 0.989 | Cl 59% |
| 17 | 2.25 to 2.45 | 1.00 | 0.12 | 0.988 | Cl 60% |
| 18 | 2.35 to 2.51 | 1.02 | 0.15 | 0.987 | Cl 64% |
| 19 | 2.41 to 2.62 | 1.11 | 0.12 | 0.987 | Cl 65% |
| 20 | 2.47 to 2.74 | 1.11 | 0.13 | 0.986 | Cl 67% |
| 21 | 2.56 to 2.79 | 1.12 | 0.20 | 0.985 | Cl 72% |
| 22 | 2.66 to 2.85 | 1.19 | 0.20 | 0.984 | Cl 74% |
| 23 | 2.71 to 2.90 | 1.29 | 0.16 | 0.983 | Cl 76% |
| 24 | 2.76 to 2.95 | 1.26 | 0.17 | 0.983 | Cl 77% |
| 25 | 2.83 to 2.98 | 1.29 | 0.14 | 0.982 | Cl 78% |
| 26 | 2.86 to 3.03 | 1.23 | 0.16 | 0.982 | Cl 78% |
| 27 | 2.94 to 3.08 | 1.09 | 0.13 | 0.981 | Cl 73% |
| 28 | 2.99 to 3.13 | 1.11 | 0.16 | 0.980 | Cl 73% |
| 29 | 3.05 to 3.14 | 1.01 | 0.11 | 0.980 | Cl 71% |
| 30 | 3.08 to 3.19 | 0.90 | 0.12 | 0.979 | Cl 71% |
| 31 | 3.15 to 3.22 | 0.98 | 0.13 | 0.978 | Cl 71% |
| 32 | 3.21 to 3.31 | 0.82 | 0.12 | 0.978 | Cl 66% |
| 33 | 3.27 to 3.35 | 0.84 | 0.13 | 0.977 | Cl 66% |
| 34 | 3.31 to 3.42 | 0.83 | 0.13 | 0.976 | Cl 70% |
| 35 | 3.33 to 3.49 | 0.85 | 0.12 | 0.975 | Cl 72% |
| 36 | 3.40 to 3.53 | 0.81 | 0.11 | 0.975 | Cl 72% |
| 37 | 3.49 to 3.59 | 0.85 | 0.11 | 0.974 | Cl 76% |
| 38 | 3.52 to 3.66 | 0.88 | 0.09 | 0.973 | Cl 78% |
| 39 | 3.58 to 3.72 | 0.84 | 0.10 | 0.972 | Cl 74% |
| 40 | 3.66 to 3.78 | 0.87 | 0.13 | 0.971 | Cl 76% |
| 41 | 3.73 to 3.86 | 0.88 | 0.13 | 0.970 | Cl 76% |
| 42 | 3.76 to 3.96 | 0.85 | 0.08 | 0.969 | Cl 77% |
| 43 | 3.84 to 4.01 | 0.73 | 0.10 | 0.968 | Cl 72% |
| 44 | 3.98 to 4.15 | 0.79 | 0.08 | 0.966 | Cl 74% |
| 45 | 4.05 to 4.22 | 0.84 | 0.16 | 0.964 | Cl 74% |
| 46 | 4.08 to 4.25 | 0.88 | 0.12 | 0.964 | Cl 73% |
| 47 | 4.14 to 4.28 | 0.85 | 0.12 | 0.963 | Cl 71% |
| 48 | 4.18 to 4.34 | 0.83 | 0.14 | 0.962 | Cl 73% |
| 49 | 4.30 to 4.44 | 0.76 | 0.09 | 0.961 | Cl 73% |
| 50 | 4.36 to 4.51 | 0.67 | 0.08 | 0.959 | Cl 72% |
| 51 | 4.41 to 4.54 | 0.68 | 0.07 | 0.958 | Cl 71% |
| 52 | 4.44 to 4.60 | 0.62 | 0.08 | 0.957 | Cl 68% |
| 53 | 4.54 to 4.69 | 0.66 | 0.09 | 0.956 | Cl 70% |
| 54 | 4.63 to 4.72 | 0.67 | 0.09 | 0.955 | Cl 71% |
| 55 | 4.70 to 4.81 | 0.67 | 0.06 | 0.953 | Cl 74% |
| 56 | 4.75 to 4.89 | 0.58 | 0.06 | 0.952 | Cl 75% |
| 57 | 4.85 to 4.92 | 0.51 | 0.06 | 0.950 | Cl 74% |
| 58 | 4.92 to 4.99 | 0.41 | 0.06 | 0.949 | Cl 72% |
| 59 | 4.95 to 5.02 | 0.44 | 0.07 | 0.949 | Cl 73% |
| 60 | 4.99 to 5.08 | 0.39 | 0.10 | 0.948 | Cl 74% |
| 61 | 5.04 to 5.10 | 0.49 | 0.06 | 0.947 | Cl 77% |
| 62 | 5.07 to 5.18 | 0.47 | 0.07 | 0.946 | Cl 76% |
| 63 | 5.14 to 5.20 | 0.49 | 0.08 | 0.945 | Cl 74% |
| 64 | 5.20 to 5.25 | 0.54 | 0.12 | 0.944 | Cl 77% |
| 65 | 5.25 to 5.31 | 0.59 | 0.07 | 0.943 | Cl 80% |
| 66 | 5.29 to 5.36 | 0.51 | 0.17 | 0.942 | Cl 74% |
| 67 | 5.37 to 5.49 | 0.60 | 0.09 | 0.940 | Cl 84% |
| 68 | 5.47 to 5.57 | 0.58 | 0.06 | 0.938 | Cl 87% |
| 69 | 5.55 to 5.63 | 0.60 | 0.07 | 0.936 | Cl 85% |
| 70 | 5.59 to 5.70 | 0.63 | 0.07 | 0.934 | Cl 85% |
| 71 | 5.81 to 5.86 | 0.73 | 0.07 | 0.931 | Cl 89% |
| 72 | 5.88 to 5.98 | 0.71 | 0.02 | 0.928 | Cl 91% |
| 73 | 5.95 to 6.08 | 0.70 | 0.03 | 0.926 | Cl 92% |
| 74 | 5.99 to 6.11 | 0.70 | 0.06 | 0.925 | Cl 92% |
| 75 | 6.13 to 6.20 | 0.62 | 0.04 | 0.923 | Cl 91% |
| 76 | 6.16 to 6.26 | 0.69 | 0.03 | 0.922 | Cl 91% |
| 77 | 6.24 to 6.40 | 0.66 | 0.06 | 0.919 | Cl 88% |
| 78 | 6.39 to 6.51 | 0.70 | 0.04 | 0.916 | Cl 88% |
| 79 | 6.49 to 6.55 | 0.73 | 0.04 | 0.914 | Cl 86% |
| 80 | 6.55 to 6.63 | 0.76 | 0.06 | 0.912 | Cl 87% |
| 81 | 6.61 to 6.70 | 0.74 | 0.04 | 0.911 | Cl 88% |
| 82 | 6.68 to 6.77 | 0.71 | 0.06 | 0.909 | Cl 90% |
| 83 | 6.73 to 6.82 | 0.76 | 0.04 | 0.908 | Cl 89% |
| 84 | 6.76 to 6.88 | 0.74 | 0.04 | 0.907 | Cl 89% |
| 85 | 6.88 to 6.95 | 0.74 | 0.04 | 0.904 | Cl 85% |
| 86 | 6.92 to 6.97 | 0.74 | 0.07 | 0.903 | Cl 86% |
| 87 | 6.96 to 7.04 | 0.74 | 0.03 | 0.902 | Cl 85% |
| 88 | 7.02 to 7.11 | 0.77 | 0.05 | 0.900 | Cl 86% |
| 89 | 7.07 to 7.16 | 0.74 | 0.04 | 0.899 | Cl 87% |
| 90 | 7.08 to 7.22 | 0.77 | 0.04 | 0.898 | Cl 86% |
| 91 | 7.13 to 7.29 | 0.79 | 0.02 | 0.897 | Cl 84% |
| 92 | 7.17 to 7.33 | 0.81 | 0.02 | 0.895 | Cl 81% |
| 93 | 7.32 to 7.39 | 0.78 | 0.04 | 0.892 | Cl 81% |
| 94 | 7.37 to 7.45 | 0.77 | 0.02 | 0.891 | Cl 81% |
| 95 | 7.40 to 7.49 | 0.76 | 0.02 | 0.890 | Cl 81% |
| 96 | 7.48 to 7.57 | 0.79 | 0.02 | 0.887 | Cl 80% |
| 97 | 7.58 to 7.68 | 0.69 | 0.07 | 0.885 | Cl 81% |
| 98 | 7.63 to 7.74 | 0.64 | 0.09 | 0.883 | Cl 81% |
| 99 | 7.67 to 7.79 | 0.67 | 0.06 | 0.882 | Cl 76% |
| 100 | 7.73 to 7.85 | 0.65 | 0.04 | 0.880 | Cl 74% |
| 101 | 7.81 to 7.95 | 0.64 | 0.04 | 0.877 | Cl 77% |
| 102 | 7.90 to 7.99 | 0.60 | 0.03 | 0.876 | Cl 79% |
| 103 | 7.96 to 8.14 | 0.62 | 0.04 | 0.874 | Cl 73% |
| 104 | 8.08 to 8.25 | 0.55 | 0.04 | 0.868 | Cl 73% |
| 105 | 8.23 to 8.33 | 0.53 | 0.04 | 0.866 | Cl 74% |
| 106 | 8.30 to 8.39 | 0.53 | 0.03 | 0.864 | Cl 73% |
| 107 | 8.35 to 8.45 | 0.53 | 0.04 | 0.862 | Cl 74% |
| 108 | 8.43 to 8.53 | 0.49 | 0.05 | 0.860 | Cl 79% |
| 109 | 8.49 to 8.58 | 0.45 | 0.04 | 0.858 | Cl 84% |
| 110 | 8.59 to 8.65 | 0.44 | 0.02 | 0.856 | Cl 90% |
| 111 | 8.63 to 8.68 | 0.40 | 0.02 | 0.854 | Cl 91% |
| 112 | 8.69 to 8.73 | 0.40 | 0.02 | 0.853 | Cl 92% |
| 113 | 8.71 to 8.76 | 0.39 | 0.02 | 0.852 | Cl 93% |
| 114 | 8.74 to 8.80 | 0.39 | 0.02 | 0.851 | Cl 89% |
| 115 | 8.80 to 8.84 | 0.36 | 0.01 | 0.849 | Cl 91% |
| 116 | 8.89 to 9.01 | 0.38 | 0.03 | 0.845 | Cl 69% |
| 117 | 8.99 to 9.18 | 0.41 | 0.04 | 0.842 | Cl 62% |
| 118 | 9.07 to 9.29 | 0.36 | 0.02 | 0.838 | Cl 61% |
| 119 | 9.31 to 9.40 | 0.31 | 0.04 | 0.833 | Cl 54% |
| 120 | 9.36 to 9.46 | 0.32 | 0.03 | 0.830 | Cl 56% |
| 121 | 9.45 to 9.55 | 0.38 | 0.03 | 0.828 | Cl 61% |
| 122 | 9.61 to 9.68 | 0.42 | 0.01 | 0.823 | Cl 55% |
| 123 | 9.72 to 9.90 | 0.47 | 0.02 | 0.818 | Cl 48% |
| 124 | 9.85 to 10.01 | 0.41 | 0.03 | 0.814 | Cl 50% |
| 125 | 10.02 to 10.13 | 0.48 | 0.02 | 0.809 | Cl 45% |
| 126 | 10.12 to 10.26 | 0.47 | 0.02 | 0.805 | Cl 45% |
| 127 | 10.23 to 10.37 | 0.41 | 0.02 | 0.802 | Cl 45% |
| 128 | 10.35 to 10.55 | 0.36 | 0.03 | 0.797 | V 47% |
| 129 | 10.42 to 10.57 | 0.36 | 0.03 | 0.795 | V 46% |
| 130 | 10.52 to 10.70 | 0.35 | 0.03 | 0.791 | V 48% |
| 131 | 10.63 to 10.88 | 0.37 | 0.05 | 0.786 | V 50% |
| 132 | 10.79 to 11.30 | 0.38 | 0.02 | 0.777 | V 49% |

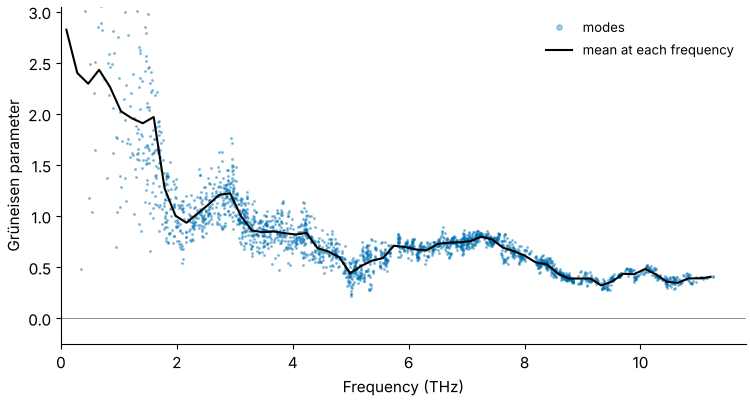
The volume Grüneisen parameters of 2,500 modes of ordering F2-13 picked at random from the mesh, of which 16 lie outside the plot. A positive one softens as the crystal swells. Modes with a negative one hold 0.0% of the heat capacity at 300 K.

#### Expansion to first order

Warming at a fixed cell builds up a thermal pressure, positive in compression, whose slope with temperature is Σ c·γᵢ/V over the modes, where c is a mode's heat capacity. Letting the cell yield turns that into α = S·Σ c·γ/V. At 300 K, Cv = 2.7704 k per atom and V = 22.869 Å³ per atom, so Cv/V = 1.6726 MPa/K.

| Direction | γ, weighted by heat capacity | Thermal pressure's slope (MPa/K) | α (10⁻⁶/K) |
| --- | --- | --- | --- |
| xx | 0.707 | 1.183 | 30.45 |
| yy | 0.542 | 0.907 | −3.61 |
| zz | 1.175 | 1.966 | 38.80 |
| yz | −0.269 | −0.450 | −19.79 |
| xz | 0.156 | 0.261 | −21.51 |
| xy | −0.168 | −0.281 | −18.02 |

The first three add up to a volume coefficient of 65.6×10⁻⁶/K, and the shears are engineering strains. The tensor's principal values are −9.1, 28.3, 46.4×10⁻⁶/K. Zero-point motion alone swells the static cell by 0.69% in volume. The heat capacity at constant pressure adds T·V·α·C·α, which is 0.0583 k per atom at 300 K.

| T (K) | γ = αBV/Cv | α along a (10⁻⁶/K) | along b | along c | α volume | Volume over the static one (%) | Cp (J/(K mol of atoms)) |
| --- | --- | --- | --- | --- | --- | --- | --- |
| 30 | 1.615 | 10.70 | 0.12 | 8.94 | 18.05 | 0.710 | 2.860 |
| 40 | 1.356 | 14.50 | −0.66 | 13.48 | 24.75 | 0.731 | 4.675 |
| 50 | 1.193 | 17.45 | −1.24 | 17.54 | 30.45 | 0.759 | 6.542 |
| 75 | 0.975 | 22.33 | −1.77 | 25.48 | 41.48 | 0.850 | 10.920 |
| 100 | 0.874 | 25.18 | −1.65 | 30.84 | 49.07 | 0.963 | 14.443 |
| 125 | 0.820 | 26.93 | −1.38 | 34.45 | 54.23 | 1.093 | 17.050 |
| 150 | 0.788 | 28.07 | −1.13 | 36.90 | 57.77 | 1.233 | 18.934 |
| 200 | 0.754 | 29.38 | −0.78 | 39.84 | 62.02 | 1.534 | 21.315 |
| 250 | 0.738 | 30.06 | −0.57 | 41.41 | 64.30 | 1.850 | 22.673 |
| 300 | 0.728 | 30.45 | −0.44 | 42.33 | 65.64 | 2.175 | 23.519 |
| 350 | 0.723 | 30.69 | −0.36 | 42.92 | 66.49 | 2.506 | 24.092 |
| 400 | 0.719 | 30.85 | −0.30 | 43.31 | 67.05 | 2.840 | 24.507 |
| 450 | 0.717 | 30.97 | −0.26 | 43.58 | 67.45 | 3.176 | 24.825 |
| 500 | 0.715 | 31.05 | −0.23 | 43.78 | 67.74 | 3.514 | 25.081 |
| 600 | 0.713 | 31.16 | −0.19 | 44.04 | 68.12 | 4.194 | 25.481 |
| 700 | 0.711 | 31.22 | −0.17 | 44.20 | 68.35 | 4.876 | 25.795 |

Under 30 K the mesh is too coarse for the few modes that count. By 800 K the strain from warming has passed 1.7% in the mean or 3% in one direction, and a theory of first order gives no value.

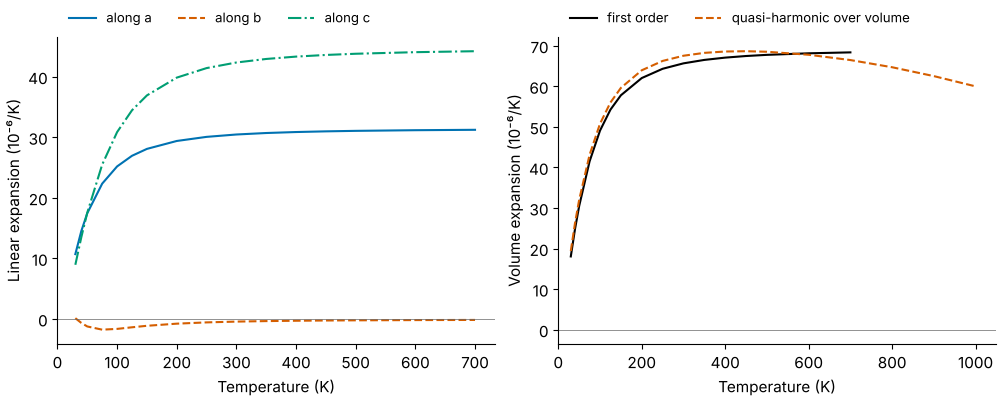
The coefficients of thermal expansion of ordering F2-13, along the conventional cell's axes to first order (left) and of its volume (right). The first-order curves end before the strain from warming passes 1.7% in the mean or 3% in one direction. The quasi-harmonic curve ends where its least free energy leaves the volumes in the fit, or at 1,000 K.

#### The quasi-harmonic approximation over volume

At each of these volumes the cell's shape and the atoms were relaxed in the static potential, and the phonons were calculated again. Energies are in meV per atom, the static one being measured from the static minimum.

| Change (%) | Volume (Å³/atom) | Static energy | Static pressure (GPa) | Lowest mode (THz) | Mean (THz) | Phonons' free energy at 0 K | 300 K | 600 K | 900 K | In the fit |
| --- | --- | --- | --- | --- | --- | --- | --- | --- | --- | --- |
| −3.5 | 22.068 | 1.85 | 0.786 | 0.18 | 5.748 | 35.66 | −14.01 | −140.45 | −306.40 | yes |
| −2.0 | 22.411 | 0.57 | 0.415 | 0.17 | 5.694 | 35.32 | −15.02 | −142.39 | −309.28 | yes |
| −1.0 | 22.640 | 0.14 | 0.196 | 0.16 | 5.661 | 35.12 | −15.65 | −143.59 | −311.07 | yes |
| 0.0 | 22.869 | 0.00 | 0.000 | 0.15 | 5.630 | 34.93 | −16.24 | −144.73 | −312.77 | yes |
| 1.0 | 23.097 | 0.13 | −0.175 | 0.14 | 5.602 | 34.75 | −16.80 | −145.82 | −314.39 | yes |
| 2.0 | 23.326 | 0.49 | −0.330 | 0.14 | 5.575 | 34.59 | −17.35 | −146.88 | −315.97 | yes |
| 3.5 | 23.669 | 1.42 | −0.526 | 0.12 | 5.540 | 34.37 | −18.13 | −148.38 | −318.21 | yes |
| 5.0 | 24.012 | 2.71 | −0.681 | 0.11 | 5.510 | 34.18 | −18.80 | −149.69 | −320.16 | yes |
| 7.0 | 24.469 | 4.89 | −0.832 | 0.10 | 5.478 | 33.99 | −19.59 | −151.23 | −322.46 | yes |
| 9.5 | 25.041 | 8.08 | −0.943 | 0.07 | 5.450 | 33.81 | −20.43 | −152.86 | −324.89 | yes |

The static energy is fitted by a third-order Birch–Murnaghan curve, which gives the calculated pressures within 0.02 GPa, and the phonons' free energy by a parabola, which misses it at 300 K by at most 0.018 meV per atom. Their sum F is least at the equilibrium volume. There B = V·∂²F/∂V², α = (∂s/∂V)/B with s the entropy, and Cp = Cv + T·V·B·α².

| T (K) | Volume (Å³/atom) | B (GPa) | α volume (10⁻⁶/K) | The same to first order | Cp (J/(K mol of atoms)) |
| --- | --- | --- | --- | --- | --- |
| 0 | 23.0210 | 18.1 | 0.0 | 0.0 | 0.000 |
| 50 | 23.0388 | 18.0 | 32.0 | 30.4 | 6.588 |
| 75 | 23.0604 | 17.8 | 43.1 | 41.5 | 10.964 |
| 100 | 23.0879 | 17.6 | 50.8 | 49.1 | 14.475 |
| 125 | 23.1183 | 17.5 | 56.0 | 54.2 | 17.064 |
| 150 | 23.1518 | 17.3 | 59.6 | 57.8 | 18.928 |
| 200 | 23.2239 | 17.0 | 63.9 | 62.0 | 21.265 |
| 250 | 23.2997 | 16.7 | 66.2 | 64.3 | 22.579 |
| 300 | 23.3777 | 16.3 | 67.5 | 65.6 | 23.382 |
| 350 | 23.4572 | 16.0 | 68.2 | 66.5 | 23.909 |
| 400 | 23.5375 | 15.8 | 68.6 | 67.1 | 24.277 |
| 450 | 23.6185 | 15.5 | 68.6 | 67.5 | 24.546 |
| 500 | 23.6995 | 15.2 | 68.5 | 67.7 | 24.750 |
| 600 | 23.8623 | 14.8 | 67.8 | 68.1 | 25.038 |
| 700 | 24.0228 | 14.4 | 66.5 | 68.3 | 25.227 |
| 800 | 24.1811 | 14.1 | 64.7 | none | 25.355 |
| 900 | 24.3350 | 13.9 | 62.5 | none | 25.442 |
| 1000 | 24.4844 | 13.8 | 60.0 | none | 25.497 |

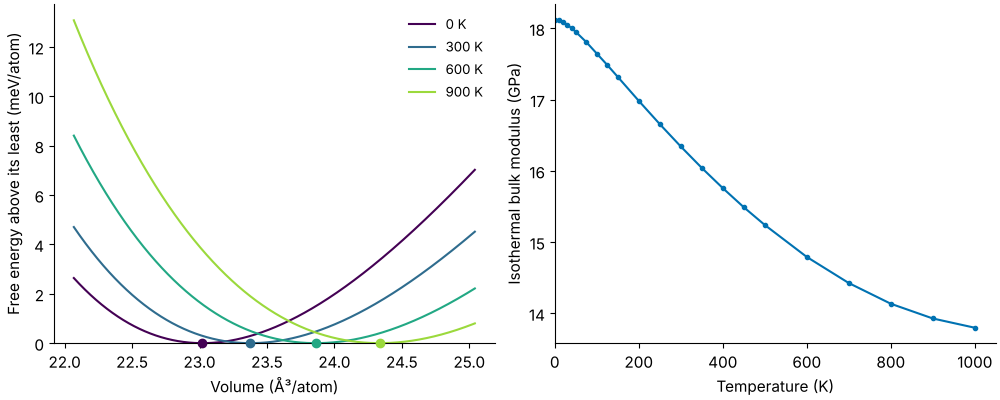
The fitted quasi-harmonic free energy of ordering F2-13 against volume, each curve measured from its own lowest value, with a dot on each minimum that lies inside the range (left). The bulk modulus is the curvature at the minimum (right).

#### Error bars

The first-order calculation was repeated with a supercell of 704 atoms, a mesh of 6×6×4 and strains of ±1.0%. Its lowest mode is 0.22 THz. At 300 K the two runs give the following.

| Run | α along a (10⁻⁶/K) | along b | along c | α volume | γ = αBV/Cv | Static B (GPa) | Cp (J/(K mol of atoms)) | Entropy (J/(K mol of atoms)) |
| --- | --- | --- | --- | --- | --- | --- | --- | --- |
| Main | 30.45 | −0.44 | 42.33 | 65.64 | 0.73 | 18.56 | 23.52 | 32.18 |
| Repeated | 30.19 | 0.34 | 42.29 | 66.05 | 0.73 | 18.61 | 23.52 | 32.18 |

The fit over volume was repeated without an outer volume.

| Fit | B (GPa) | α volume (10⁻⁶/K) |
| --- | --- | --- |
| All volumes | 16.34 | 67.52 |
| Without the smallest | 16.43 | 67.25 |
| Without the largest | 16.38 | 67.42 |

| Value | Source | Arithmetic | Change |
| --- | --- | --- | --- |
| Volume expansion, first order (10⁻⁶/K) | supercell, mesh and strain | 66.05 − 65.64 | 0.41 |
| Volume expansion, first order (10⁻⁶/K) | the two theories | 67.52 − 65.64 | 1.88 |
| Volume expansion, quasi-harmonic over volume (10⁻⁶/K) | the two theories | 65.64 − 67.52 | −1.88 |
| Volume expansion, quasi-harmonic over volume (10⁻⁶/K) | the fit's range | 67.25 − 67.52 | −0.27 |
| Grüneisen parameter, αBV/Cv | supercell, mesh and strain | 0.73 − 0.73 | 0.00 |
| Grüneisen parameter, αBV/Cv | the two theories | 1.88 × 0.0111, which is BV/Cv in 10⁶ K | 0.02 |
| Cp (J/(K mol of atoms)) | supercell, mesh and strain | 23.52 − 23.52 | 0.00 |
| Cp (J/(K mol of atoms)) | the expansion's bar | 2 × 1.92/83.75 × 0.48, which is Cp − Cv; 83.75 is the sum of the principal expansions without their signs | 0.02 |
| Vibrational entropy (J/(K mol of atoms)) | supercell, mesh and strain | 32.18 − 32.18 | 0.00 |
| Static bulk modulus (GPa) | supercell, mesh and strain | 18.61 − 18.56 | 0.05 |
| Bulk modulus, quasi-harmonic over volume (GPa) | the fit's range | 16.43 − 16.34 | 0.09 |

A value's bar is the root of the sum of the squares of its changes, and at least one in the last place that is printed.

### Ordering F2-1

The ordering (P-1, 22 atoms) was taken from DFT and relaxed again in the learned potential, since phonons need a structure at rest in the forces that are used. Its volume went from 22.945 to 22.905 Å³ per atom, a change of −0.2%, and the furthest that an atom moved within the cell was 0.027 Å. The conventional cell is then a = 6.191, b = 7.087 and c = 12.169 Å, with α = 90.3°, β = 99.9° and γ = 106.3°.

The force constants come from moving each of the 22 atoms of the primitive cell by ±0.02 Å along three axes, in a supercell of 1782 atoms whose shortest repeat is 36.3 Å. On a mesh of 12×10×6 wave vectors, which avoids Γ, the frequencies reach 11.25 THz and average 5.67 THz. The lowest is 0.16 THz, so none is imaginary.

The mesh's modes are spread as follows, per atom of the crystal. Each mode is divided among the elements by their shares of its kinetic energy.

| Frequency (THz) | All | Cl | V | Mn | Fe |
| --- | --- | --- | --- | --- | --- |
| 0.00 to 0.37 | 0.0018 | 0.0011 | 0.0002 | 0.0002 | 0.0002 |
| 0.37 to 0.75 | 0.0122 | 0.0078 | 0.0013 | 0.0016 | 0.0015 |
| 0.75 to 1.12 | 0.0361 | 0.0229 | 0.0037 | 0.0048 | 0.0047 |
| 1.12 to 1.50 | 0.0754 | 0.0472 | 0.0065 | 0.0124 | 0.0093 |
| 1.50 to 1.87 | 0.1138 | 0.0674 | 0.0081 | 0.0253 | 0.0129 |
| 1.87 to 2.25 | 0.0949 | 0.0575 | 0.0094 | 0.0175 | 0.0105 |
| 2.25 to 2.62 | 0.1095 | 0.0733 | 0.0127 | 0.0116 | 0.0119 |
| 2.62 to 3.00 | 0.1602 | 0.1099 | 0.0069 | 0.0195 | 0.0239 |
| 3.00 to 3.37 | 0.1383 | 0.1007 | 0.0108 | 0.0117 | 0.0151 |
| 3.37 to 3.75 | 0.1504 | 0.1105 | 0.0133 | 0.0148 | 0.0117 |
| 3.75 to 4.12 | 0.1006 | 0.0751 | 0.0041 | 0.0143 | 0.0071 |
| 4.12 to 4.50 | 0.1472 | 0.1082 | 0.0072 | 0.0200 | 0.0118 |
| 4.50 to 4.87 | 0.1292 | 0.0927 | 0.0074 | 0.0131 | 0.0160 |
| 4.87 to 5.25 | 0.1742 | 0.1208 | 0.0148 | 0.0114 | 0.0272 |
| 5.25 to 5.62 | 0.0851 | 0.0750 | 0.0038 | 0.0031 | 0.0033 |
| 5.62 to 6.00 | 0.1069 | 0.0967 | 0.0049 | 0.0034 | 0.0020 |
| 6.00 to 6.37 | 0.0553 | 0.0503 | 0.0013 | 0.0015 | 0.0022 |
| 6.37 to 6.75 | 0.1572 | 0.1367 | 0.0036 | 0.0138 | 0.0030 |
| 6.75 to 7.12 | 0.1497 | 0.1298 | 0.0030 | 0.0103 | 0.0066 |
| 7.12 to 7.50 | 0.1768 | 0.1506 | 0.0057 | 0.0128 | 0.0077 |
| 7.50 to 7.87 | 0.1045 | 0.0802 | 0.0040 | 0.0149 | 0.0055 |
| 7.87 to 8.25 | 0.0864 | 0.0633 | 0.0019 | 0.0144 | 0.0068 |
| 8.25 to 8.62 | 0.1352 | 0.1063 | 0.0036 | 0.0105 | 0.0148 |
| 8.62 to 9.00 | 0.1409 | 0.1247 | 0.0050 | 0.0020 | 0.0092 |
| 9.00 to 9.37 | 0.0447 | 0.0257 | 0.0034 | 0.0006 | 0.0150 |
| 9.37 to 9.75 | 0.0407 | 0.0239 | 0.0046 | 0.0007 | 0.0114 |
| 9.75 to 10.12 | 0.0830 | 0.0362 | 0.0344 | 0.0014 | 0.0110 |
| 10.12 to 10.50 | 0.0889 | 0.0419 | 0.0394 | 0.0026 | 0.0050 |
| 10.50 to 10.87 | 0.0813 | 0.0371 | 0.0384 | 0.0019 | 0.0039 |
| 10.87 to 11.25 | 0.0196 | 0.0085 | 0.0092 | 0.0007 | 0.0011 |

#### Heat capacity and entropy

With x = hν/kT, a mode adds k·x²eˣ/(eˣ − 1)² to the heat capacity, k[x/(eˣ − 1) − ln(1 − e⁻ˣ)] to the entropy, and hν/2 + kT ln(1 − e⁻ˣ) to the free energy. These are averaged over the mesh, and given per atom. The mean square frequency is 39.45 THz², which corresponds to a Debye temperature of (h/k)·√(5⟨ν²⟩/3) = 389 K.

| T (K) | Free energy (meV) | Energy (meV) | Entropy (k) | Cv (k) | Cv (J/(g K)) |
| --- | --- | --- | --- | --- | --- |
| 0 | 35.20 | 35.20 | 0.0000 | 0.0000 | 0.0000 |
| 30 | 35.09 | 35.48 | 0.1516 | 0.3370 | 0.0692 |
| 40 | 34.90 | 35.86 | 0.2777 | 0.5523 | 0.1134 |
| 50 | 34.60 | 36.43 | 0.4248 | 0.7740 | 0.1590 |
| 75 | 33.25 | 38.68 | 0.8397 | 1.2952 | 0.2660 |
| 100 | 30.97 | 41.94 | 1.2725 | 1.7146 | 0.3521 |
| 125 | 27.78 | 45.98 | 1.6903 | 2.0241 | 0.4157 |
| 150 | 23.71 | 50.60 | 2.0801 | 2.2462 | 0.4613 |
| 200 | 13.22 | 60.93 | 2.7683 | 2.5230 | 0.5182 |
| 250 | 0.01 | 72.16 | 3.3493 | 2.6760 | 0.5496 |
| 300 | −15.52 | 83.91 | 3.8459 | 2.7673 | 0.5683 |
| 350 | −33.04 | 95.96 | 4.2772 | 2.8254 | 0.5803 |
| 400 | −52.30 | 108.23 | 4.6571 | 2.8645 | 0.5883 |
| 450 | −73.11 | 120.63 | 4.9962 | 2.8919 | 0.5939 |
| 500 | −95.31 | 133.14 | 5.3020 | 2.9118 | 0.5980 |
| 600 | −143.36 | 158.35 | 5.8354 | 2.9382 | 0.6034 |
| 700 | −195.65 | 183.75 | 6.2896 | 2.9544 | 0.6068 |
| 800 | −251.59 | 209.25 | 6.6849 | 2.9649 | 0.6089 |
| 900 | −310.74 | 234.84 | 7.0345 | 2.9722 | 0.6104 |
| 1000 | −372.73 | 260.47 | 7.3480 | 2.9775 | 0.6115 |

#### Stiffness

The cell was strained by ±0.6% in each of the six Voigt directions, with shears as engineering strains, and its atoms were relaxed each time. x, y and z are the Cartesian axes in which the conventional cell's unit vectors are a = (1.000, 0.000, 0.000), b = (−0.282, 0.960, 0.000), c = (−0.172, −0.055, 0.984). Stresses are in GPa, and positive in tension.

| Strain | xx | yy | zz | yz | xz | xy | Energy (meV/atom) | Largest shift (Å) |
| --- | --- | --- | --- | --- | --- | --- | --- | --- |
| +xx | 0.335 | 0.056 | 0.088 | −0.032 | 0.004 | 0.003 | 0.148 | 0.010 |
| −xx | −0.345 | −0.058 | −0.091 | 0.033 | −0.005 | −0.003 | 0.151 | 0.010 |
| +yy | 0.055 | 0.143 | 0.105 | −0.019 | 0.003 | −0.005 | 0.066 | 0.011 |
| −yy | −0.058 | −0.158 | −0.109 | 0.017 | −0.003 | 0.007 | 0.070 | 0.011 |
| +zz | 0.088 | 0.104 | 0.251 | −0.084 | −0.009 | 0.001 | 0.112 | 0.014 |
| −zz | −0.091 | −0.111 | −0.261 | 0.084 | 0.010 | 0.001 | 0.115 | 0.014 |
| +yz | −0.033 | −0.018 | −0.086 | 0.099 | 0.000 | 0.003 | 0.046 | 0.007 |
| −yz | 0.032 | 0.018 | 0.082 | −0.100 | 0.000 | −0.003 | 0.046 | 0.007 |
| +xz | 0.004 | 0.003 | −0.010 | 0.000 | 0.090 | −0.036 | 0.042 | 0.011 |
| −xz | −0.005 | −0.004 | 0.009 | 0.000 | −0.090 | 0.036 | 0.042 | 0.011 |
| +xy | 0.003 | −0.006 | −0.001 | 0.002 | −0.037 | 0.053 | 0.026 | 0.009 |
| −xy | −0.004 | 0.005 | −0.001 | −0.003 | 0.036 | −0.054 | 0.027 | 0.009 |

Each column of the stiffness is the difference between two such stresses over 0.012. So C₁₁ = (0.335 − (−0.345))/0.012 = 56.7 GPa. Making the matrix symmetric and giving it the relaxed structure's symmetry changes no entry by more than 0.1 GPa.

| C (GPa) | xx | yy | zz | yz | xz | xy |
| --- | --- | --- | --- | --- | --- | --- |
| xx | 56.7 | 9.4 | 14.9 | −5.4 | 0.7 | 0.5 |
| yy | 9.4 | 25.1 | 17.9 | −3.0 | 0.6 | −0.9 |
| zz | 14.9 | 17.9 | 42.6 | −14.0 | −1.6 | 0.0 |
| yz | −5.4 | −3.0 | −14.0 | 16.5 | −0.1 | 0.5 |
| xz | 0.7 | 0.6 | −1.6 | −0.1 | 15.0 | −6.0 |
| xy | 0.5 | −0.9 | 0.0 | 0.5 | −6.0 | 9.0 |

Its least eigenvalue is 5.2 GPa, so it resists every strain. Its inverse is the compliance S, and one over the sum of S's upper left nine entries is the static bulk modulus under even pressure, 18.6 GPa.

#### Grüneisen parameters

The force constants were calculated again in each of the twelve strained cells. A mode with eigenvector e and angular frequency ω then has γᵢ = −⟨e|∂D/∂εᵢ|e⟩/(2ω²) = −∂ln ω/∂εᵢ, where D is the dynamical matrix, and its volume parameter is the mean of γ along x, y and z. The optical modes at Γ are these. Modes within 0.005 THz share their mean. No separate long-range electric term is added to the phonons, so the splitting of longitudinal from transverse optical modes is missing at Γ and rough near it.

| Mode | THz | Mostly | γ xx | γ yy | γ zz | γ volume |
| --- | --- | --- | --- | --- | --- | --- |
| 4 | 1.26 | Cl 68% | 3.02 | 1.21 | 0.39 | 1.54 |
| 5 | 1.48 | Cl 58% | 0.60 | 0.89 | 4.26 | 1.92 |
| 6 | 1.58 | Cl 68% | 0.81 | 1.61 | 4.39 | 2.27 |
| 7 | 2.01 | Mn 49% | −0.25 | 0.16 | 0.87 | 0.26 |
| 8 | 2.18 | Cl 66% | 1.52 | 0.71 | 0.97 | 1.07 |
| 9 | 2.59 | Cl 67% | 0.44 | 0.74 | 1.59 | 0.92 |
| 10 | 2.77 | Cl 85% | 1.04 | 0.74 | 1.78 | 1.18 |
| 11 | 2.81 | Cl 85% | 1.13 | 0.88 | 2.20 | 1.40 |
| 12 | 2.88 | Cl 66% | 0.64 | 0.57 | 0.75 | 0.66 |
| 13 | 2.91 | Fe 54% | 0.61 | 0.41 | 0.39 | 0.47 |
| 14 | 3.03 | Cl 54% | 0.50 | 0.63 | 1.41 | 0.85 |
| 15 | 3.11 | Cl 93% | 1.24 | 1.09 | 1.22 | 1.19 |
| 16 | 3.30 | Cl 67% | 0.84 | 0.60 | 1.13 | 0.85 |
| 17 | 3.37 | Cl 74% | 1.15 | 0.35 | 0.95 | 0.82 |
| 18 | 3.42 | Cl 73% | 1.43 | 0.77 | 1.02 | 1.07 |
| 19 | 3.58 | Cl 74% | 0.96 | 0.48 | 0.49 | 0.64 |
| 20 | 3.66 | Cl 67% | 0.90 | 0.12 | 0.57 | 0.53 |
| 21 | 3.71 | Cl 80% | 1.31 | 0.57 | 0.51 | 0.80 |
| 22 | 4.21 | Cl 62% | 0.86 | 0.93 | 1.20 | 1.00 |
| 23 | 4.30 | Cl 73% | 0.76 | 0.63 | 0.83 | 0.74 |
| 24 | 4.30 | Cl 89% | 1.45 | 1.09 | 1.33 | 1.29 |
| 25 | 4.48 | Cl 80% | 0.75 | 0.71 | 0.92 | 0.79 |
| 26 | 4.67 | Cl 60% | 1.02 | 0.65 | 0.50 | 0.72 |
| 27 | 4.71 | Cl 87% | 0.97 | 0.86 | 0.86 | 0.90 |
| 28 | 4.87 | Cl 56% | 0.01 | 0.21 | 0.13 | 0.11 |
| 29 | 4.95 | Cl 72% | 0.34 | 0.42 | 0.35 | 0.37 |
| 30 | 5.12 | Cl 61% | 0.40 | 0.35 | 0.47 | 0.41 |
| 31 | 5.17 | Cl 68% | 0.17 | 0.50 | 0.49 | 0.39 |
| 32 | 5.26 | Cl 51% | 0.04 | 0.15 | 0.16 | 0.12 |
| 33 | 5.44 | Cl 94% | 1.62 | 0.47 | 1.02 | 1.04 |
| 34 | 5.51 | Cl 94% | 1.14 | 0.35 | 0.45 | 0.65 |
| 35 | 5.67 | Cl 92% | 1.11 | 0.20 | 0.21 | 0.50 |
| 36 | 5.95 | Cl 95% | 0.75 | 0.56 | 1.07 | 0.80 |
| 37 | 6.03 | Cl 95% | 0.66 | 0.78 | 1.15 | 0.87 |
| 38 | 6.32 | Cl 86% | 1.21 | 0.31 | 0.48 | 0.67 |
| 39 | 6.54 | Cl 84% | 1.48 | 0.28 | 0.63 | 0.80 |
| 40 | 6.58 | Cl 84% | 0.85 | 0.68 | 0.91 | 0.81 |
| 41 | 6.58 | Cl 86% | 0.85 | 0.68 | 0.91 | 0.81 |
| 42 | 6.85 | Cl 90% | 0.73 | 0.49 | 1.02 | 0.75 |
| 43 | 6.87 | Cl 82% | 1.23 | 0.43 | 0.71 | 0.79 |
| 44 | 7.08 | Cl 84% | 1.04 | 0.48 | 1.05 | 0.85 |
| 45 | 7.13 | Cl 92% | 0.51 | 0.40 | 0.69 | 0.53 |
| 46 | 7.16 | Cl 91% | 0.89 | 0.56 | 0.73 | 0.73 |
| 47 | 7.26 | Cl 88% | 1.48 | 0.30 | 0.69 | 0.82 |
| 48 | 7.34 | Cl 77% | 0.70 | 0.64 | 1.24 | 0.86 |
| 49 | 7.55 | Cl 73% | 0.73 | 0.53 | 0.99 | 0.75 |
| 50 | 7.73 | Cl 81% | 1.01 | 0.25 | 0.44 | 0.57 |
| 51 | 7.85 | Cl 70% | 1.45 | 0.55 | 0.37 | 0.79 |
| 52 | 7.97 | Cl 78% | 0.65 | 0.39 | 0.67 | 0.57 |
| 53 | 8.33 | Cl 70% | 0.58 | 0.45 | 0.61 | 0.55 |
| 54 | 8.39 | Cl 85% | 0.44 | 0.36 | 0.56 | 0.45 |
| 55 | 8.63 | Cl 90% | 0.69 | 0.29 | 0.55 | 0.51 |
| 56 | 8.75 | Cl 88% | 0.49 | 0.34 | 0.41 | 0.41 |
| 57 | 8.81 | Cl 94% | 0.36 | 0.40 | 0.41 | 0.39 |
| 58 | 8.82 | Cl 81% | 0.27 | 0.37 | 0.50 | 0.38 |
| 59 | 9.00 | Cl 57% | 0.75 | 0.33 | 0.65 | 0.57 |
| 60 | 9.40 | Cl 63% | 0.49 | 0.39 | 0.49 | 0.46 |
| 61 | 9.97 | Cl 45% | 0.33 | 0.36 | 0.77 | 0.49 |
| 62 | 10.01 | Cl 43% | 0.50 | 0.35 | 0.48 | 0.44 |
| 63 | 10.12 | Cl 49% | 0.30 | 0.16 | 0.52 | 0.33 |
| 64 | 10.37 | V 45% | 0.42 | 0.20 | 0.26 | 0.29 |
| 65 | 10.53 | V 46% | 0.44 | 0.10 | 0.40 | 0.31 |
| 66 | 10.83 | V 49% | 0.21 | 0.23 | 0.64 | 0.36 |

Over the whole mesh, with the branches numbered by frequency at each wave vector:

| Branch | Range (THz) | Mean γ | Its standard deviation | Heat capacity at 300 K (k) | Mostly |
| --- | --- | --- | --- | --- | --- |
| 1 | 0.16 to 1.53 | 2.19 | 0.58 | 0.998 | Cl 63% |
| 2 | 0.23 to 1.65 | 1.88 | 0.76 | 0.997 | Cl 62% |
| 3 | 0.33 to 1.77 | 1.96 | 0.74 | 0.996 | Cl 63% |
| 4 | 0.98 to 1.90 | 1.70 | 0.79 | 0.995 | Cl 61% |
| 5 | 1.18 to 2.02 | 1.56 | 0.98 | 0.994 | Cl 57% |
| 6 | 1.62 to 2.20 | 1.35 | 0.55 | 0.992 | Cl 60% |
| 7 | 1.86 to 2.44 | 0.89 | 0.23 | 0.990 | Cl 61% |
| 8 | 2.03 to 2.51 | 0.94 | 0.16 | 0.989 | Cl 65% |
| 9 | 2.13 to 2.72 | 1.10 | 0.15 | 0.987 | Cl 68% |
| 10 | 2.37 to 2.76 | 1.03 | 0.17 | 0.986 | Cl 67% |
| 11 | 2.56 to 2.86 | 0.94 | 0.20 | 0.984 | Cl 66% |
| 12 | 2.67 to 2.93 | 1.03 | 0.23 | 0.983 | Cl 68% |
| 13 | 2.78 to 3.07 | 1.05 | 0.23 | 0.982 | Cl 71% |
| 14 | 2.91 to 3.14 | 0.89 | 0.19 | 0.981 | Cl 64% |
| 15 | 3.03 to 3.20 | 0.92 | 0.12 | 0.980 | Cl 79% |
| 16 | 3.15 to 3.36 | 0.88 | 0.13 | 0.978 | Cl 72% |
| 17 | 3.30 to 3.49 | 0.95 | 0.12 | 0.976 | Cl 78% |
| 18 | 3.38 to 3.56 | 0.93 | 0.14 | 0.975 | Cl 76% |
| 19 | 3.46 to 3.73 | 0.73 | 0.09 | 0.973 | Cl 68% |
| 20 | 3.53 to 3.92 | 0.73 | 0.08 | 0.971 | Cl 73% |
| 21 | 3.67 to 4.05 | 0.72 | 0.14 | 0.969 | Cl 75% |
| 22 | 3.73 to 4.21 | 0.68 | 0.15 | 0.966 | Cl 72% |
| 23 | 4.01 to 4.31 | 0.87 | 0.21 | 0.963 | Cl 75% |
| 24 | 4.09 to 4.44 | 0.93 | 0.17 | 0.962 | Cl 76% |
| 25 | 4.32 to 4.57 | 0.71 | 0.12 | 0.959 | Cl 72% |
| 26 | 4.38 to 4.67 | 0.70 | 0.12 | 0.957 | Cl 70% |
| 27 | 4.58 to 4.79 | 0.76 | 0.09 | 0.954 | Cl 74% |
| 28 | 4.70 to 4.91 | 0.56 | 0.15 | 0.952 | Cl 71% |
| 29 | 4.83 to 5.07 | 0.49 | 0.09 | 0.949 | Cl 73% |
| 30 | 5.01 to 5.17 | 0.48 | 0.13 | 0.947 | Cl 75% |
| 31 | 5.05 to 5.24 | 0.35 | 0.21 | 0.946 | Cl 66% |
| 32 | 5.09 to 5.30 | 0.30 | 0.12 | 0.944 | Cl 60% |
| 33 | 5.45 to 5.62 | 0.76 | 0.09 | 0.937 | Cl 93% |
| 34 | 5.51 to 5.71 | 0.75 | 0.14 | 0.936 | Cl 91% |
| 35 | 5.61 to 5.85 | 0.57 | 0.06 | 0.933 | Cl 89% |
| 36 | 5.84 to 6.03 | 0.82 | 0.05 | 0.928 | Cl 93% |
| 37 | 5.98 to 6.26 | 0.75 | 0.06 | 0.924 | Cl 92% |
| 38 | 6.32 to 6.56 | 0.72 | 0.06 | 0.916 | Cl 88% |
| 39 | 6.44 to 6.62 | 0.84 | 0.05 | 0.914 | Cl 86% |
| 40 | 6.52 to 6.74 | 0.79 | 0.05 | 0.912 | Cl 87% |
| 41 | 6.57 to 6.80 | 0.77 | 0.05 | 0.910 | Cl 87% |
| 42 | 6.79 to 6.86 | 0.77 | 0.06 | 0.906 | Cl 88% |
| 43 | 6.84 to 7.01 | 0.75 | 0.05 | 0.904 | Cl 84% |
| 44 | 6.99 to 7.16 | 0.74 | 0.07 | 0.900 | Cl 88% |
| 45 | 7.09 to 7.26 | 0.71 | 0.07 | 0.897 | Cl 90% |
| 46 | 7.15 to 7.33 | 0.76 | 0.06 | 0.895 | Cl 87% |
| 47 | 7.22 to 7.49 | 0.76 | 0.06 | 0.892 | Cl 84% |
| 48 | 7.32 to 7.54 | 0.74 | 0.06 | 0.890 | Cl 79% |
| 49 | 7.52 to 7.85 | 0.68 | 0.05 | 0.884 | Cl 78% |
| 50 | 7.64 to 7.95 | 0.62 | 0.06 | 0.880 | Cl 77% |
| 51 | 7.76 to 8.06 | 0.63 | 0.06 | 0.876 | Cl 74% |
| 52 | 7.95 to 8.31 | 0.58 | 0.04 | 0.872 | Cl 72% |
| 53 | 8.15 to 8.42 | 0.53 | 0.05 | 0.865 | Cl 72% |
| 54 | 8.34 to 8.56 | 0.49 | 0.04 | 0.861 | Cl 74% |
| 55 | 8.50 to 8.64 | 0.47 | 0.04 | 0.857 | Cl 88% |
| 56 | 8.58 to 8.75 | 0.40 | 0.04 | 0.854 | Cl 90% |
| 57 | 8.65 to 8.81 | 0.38 | 0.04 | 0.852 | Cl 91% |
| 58 | 8.71 to 8.90 | 0.40 | 0.03 | 0.851 | Cl 88% |
| 59 | 8.92 to 9.39 | 0.44 | 0.05 | 0.838 | Cl 57% |
| 60 | 9.36 to 9.50 | 0.41 | 0.02 | 0.831 | Cl 59% |
| 61 | 9.84 to 10.08 | 0.48 | 0.03 | 0.813 | Cl 44% |
| 62 | 9.95 to 10.25 | 0.47 | 0.05 | 0.810 | Cl 43% |
| 63 | 10.14 to 10.46 | 0.33 | 0.04 | 0.801 | Cl 49% |
| 64 | 10.29 to 10.65 | 0.30 | 0.04 | 0.796 | V 48% |
| 65 | 10.43 to 10.83 | 0.34 | 0.04 | 0.790 | Cl 47% |
| 66 | 10.72 to 11.25 | 0.31 | 0.06 | 0.781 | V 49% |

#### Expansion to first order

Warming at a fixed cell builds up a thermal pressure, positive in compression, whose slope with temperature is Σ c·γᵢ/V over the modes, where c is a mode's heat capacity. Letting the cell yield turns that into α = S·Σ c·γ/V. At 300 K, Cv = 2.7673 k per atom and V = 22.905 Å³ per atom, so Cv/V = 1.6680 MPa/K.

| Direction | γ, weighted by heat capacity | Thermal pressure's slope (MPa/K) | α (10⁻⁶/K) |
| --- | --- | --- | --- |
| xx | 0.815 | 1.360 | 14.86 |
| yy | 0.707 | 1.179 | 25.41 |
| zz | 0.871 | 1.453 | 25.44 |
| yz | −0.102 | −0.170 | 20.72 |
| xz | 0.100 | 0.167 | 11.89 |
| xy | −0.051 | −0.085 | −0.90 |

The first three add up to a volume coefficient of 65.7×10⁻⁶/K, and the shears are engineering strains. The tensor's principal values are 10.1, 19.1, 36.5×10⁻⁶/K. Zero-point motion alone swells the static cell by 0.70% in volume. The heat capacity at constant pressure adds T·V·α·C·α, which is 0.0426 k per atom at 300 K.

| T (K) | γ = αBV/Cv | α along a (10⁻⁶/K) | along b | along c | α volume | Volume over the static one (%) | Cp (J/(K mol of atoms)) |
| --- | --- | --- | --- | --- | --- | --- | --- |
| 30 | 1.637 | 1.40 | 9.75 | 4.65 | 17.83 | 0.719 | 2.804 |
| 40 | 1.368 | 2.57 | 12.48 | 6.72 | 24.43 | 0.741 | 4.599 |
| 50 | 1.202 | 3.83 | 14.56 | 8.59 | 30.08 | 0.768 | 6.447 |
| 75 | 0.983 | 6.86 | 18.15 | 12.45 | 41.14 | 0.858 | 10.802 |
| 100 | 0.881 | 9.25 | 20.38 | 15.30 | 48.83 | 0.971 | 14.320 |
| 125 | 0.827 | 10.97 | 21.81 | 17.31 | 54.08 | 1.100 | 16.927 |
| 150 | 0.794 | 12.16 | 22.76 | 18.73 | 57.68 | 1.240 | 18.811 |
| 200 | 0.760 | 13.62 | 23.88 | 20.47 | 62.02 | 1.540 | 21.186 |
| 250 | 0.744 | 14.40 | 24.47 | 21.42 | 64.35 | 1.857 | 22.532 |
| 300 | 0.735 | 14.87 | 24.81 | 21.98 | 65.72 | 2.182 | 23.363 |
| 350 | 0.729 | 15.16 | 25.03 | 22.34 | 66.58 | 2.513 | 23.917 |
| 400 | 0.725 | 15.36 | 25.17 | 22.58 | 67.16 | 2.847 | 24.312 |
| 450 | 0.723 | 15.49 | 25.27 | 22.75 | 67.56 | 3.184 | 24.609 |
| 500 | 0.721 | 15.59 | 25.34 | 22.87 | 67.86 | 3.523 | 24.843 |
| 600 | 0.718 | 15.72 | 25.44 | 23.03 | 68.24 | 4.204 | 25.198 |
| 700 | 0.717 | 15.80 | 25.50 | 23.13 | 68.48 | 4.887 | 25.467 |
| 800 | 0.716 | 15.86 | 25.54 | 23.20 | 68.63 | 5.573 | 25.689 |

Under 30 K the mesh is too coarse for the few modes that count. By 900 K the strain from warming has passed 1.7% in the mean or 3% in one direction, and a theory of first order gives no value.

#### The quasi-harmonic approximation over volume

At each of these volumes the cell's shape and the atoms were relaxed in the static potential, and the phonons were calculated again. Energies are in meV per atom, the static one being measured from the static minimum.

| Change (%) | Volume (Å³/atom) | Static energy | Static pressure (GPa) | Lowest mode (THz) | Mean (THz) | Phonons' free energy at 0 K | 300 K | 600 K | 900 K | In the fit |
| --- | --- | --- | --- | --- | --- | --- | --- | --- | --- | --- |
| −3.5 | 22.103 | 1.86 | 0.790 | 0.19 | 5.794 | 35.94 | −13.30 | −139.10 | −304.39 | yes |
| −2.0 | 22.447 | 0.57 | 0.416 | 0.18 | 5.739 | 35.60 | −14.30 | −141.02 | −307.24 | yes |
| −1.0 | 22.676 | 0.14 | 0.197 | 0.17 | 5.705 | 35.39 | −14.93 | −142.23 | −309.05 | yes |
| 0.0 | 22.905 | 0.00 | 0.000 | 0.17 | 5.674 | 35.20 | −15.52 | −143.36 | −310.73 | yes |
| 1.0 | 23.134 | 0.13 | −0.176 | 0.15 | 5.645 | 35.02 | −16.09 | −144.46 | −312.37 | yes |
| 2.0 | 23.363 | 0.49 | −0.332 | 0.14 | 5.618 | 34.85 | −16.64 | −145.52 | −313.95 | yes |
| 3.5 | 23.707 | 1.42 | −0.528 | 0.14 | 5.583 | 34.63 | −17.40 | −147.00 | −316.15 | yes |
| 5.0 | 24.050 | 2.73 | −0.683 | 0.12 | 5.552 | 34.44 | −18.08 | −148.31 | −318.11 | yes |
| 7.0 | 24.508 | 4.91 | −0.834 | 0.11 | 5.520 | 34.24 | −18.88 | −149.87 | −320.44 | yes |
| 9.5 | 25.081 | 8.11 | −0.943 | 0.08 | 5.490 | 34.06 | −19.70 | −151.47 | −322.81 | yes |

The static energy is fitted by a third-order Birch–Murnaghan curve, which gives the calculated pressures within 0.02 GPa, and the phonons' free energy by a parabola, which misses it at 300 K by at most 0.012 meV per atom. Their sum F is least at the equilibrium volume. There B = V·∂²F/∂V², α = (∂s/∂V)/B with s the entropy, and Cp = Cv + T·V·B·α².

| T (K) | Volume (Å³/atom) | B (GPa) | α volume (10⁻⁶/K) | The same to first order | Cp (J/(K mol of atoms)) |
| --- | --- | --- | --- | --- | --- |
| 0 | 23.0591 | 18.2 | 0.0 | 0.0 | 0.000 |
| 50 | 23.0762 | 18.0 | 31.1 | 30.1 | 6.499 |
| 75 | 23.0978 | 17.9 | 42.1 | 41.1 | 10.861 |
| 100 | 23.1239 | 17.7 | 49.8 | 48.8 | 14.378 |
| 125 | 23.1544 | 17.6 | 55.1 | 54.1 | 16.980 |
| 150 | 23.1879 | 17.4 | 58.8 | 57.7 | 18.856 |
| 200 | 23.2586 | 17.1 | 63.2 | 62.0 | 21.214 |
| 250 | 23.3338 | 16.7 | 65.6 | 64.3 | 22.541 |
| 300 | 23.4112 | 16.4 | 66.9 | 65.7 | 23.353 |
| 350 | 23.4901 | 16.1 | 67.7 | 66.6 | 23.886 |
| 400 | 23.5705 | 15.8 | 68.0 | 67.2 | 24.258 |
| 450 | 23.6509 | 15.6 | 68.1 | 67.6 | 24.530 |
| 500 | 23.7313 | 15.3 | 68.0 | 67.9 | 24.736 |
| 600 | 23.8928 | 14.9 | 67.4 | 68.2 | 25.028 |
| 700 | 24.0529 | 14.5 | 66.2 | 68.5 | 25.220 |
| 800 | 24.2107 | 14.2 | 64.5 | 68.6 | 25.350 |
| 900 | 24.3648 | 13.9 | 62.4 | none | 25.439 |
| 1000 | 24.5144 | 13.8 | 60.0 | none | 25.496 |

#### Error bars

The first-order calculation was repeated with a supercell of 770 atoms, a mesh of 8×8×4 and strains of ±1.0%. Its lowest mode is 0.22 THz. At 300 K the two runs give the following.

| Run | α along a (10⁻⁶/K) | along b | along c | α volume | γ = αBV/Cv | Static B (GPa) | Cp (J/(K mol of atoms)) | Entropy (J/(K mol of atoms)) |
| --- | --- | --- | --- | --- | --- | --- | --- | --- |
| Main | 14.87 | 24.81 | 21.98 | 65.72 | 0.73 | 18.65 | 23.36 | 31.98 |
| Repeated | 14.83 | 24.17 | 22.68 | 65.66 | 0.73 | 18.67 | 23.36 | 31.98 |

The fit over volume was repeated without an outer volume.

| Fit | B (GPa) | α volume (10⁻⁶/K) |
| --- | --- | --- |
| All volumes | 16.42 | 66.91 |
| Without the smallest | 16.53 | 66.64 |
| Without the largest | 16.41 | 67.10 |

| Value | Source | Arithmetic | Change |
| --- | --- | --- | --- |
| Volume expansion, first order (10⁻⁶/K) | supercell, mesh and strain | 65.66 − 65.72 | −0.06 |
| Volume expansion, first order (10⁻⁶/K) | the two theories | 66.91 − 65.72 | 1.19 |
| Volume expansion, quasi-harmonic over volume (10⁻⁶/K) | the two theories | 65.72 − 66.91 | −1.19 |
| Volume expansion, quasi-harmonic over volume (10⁻⁶/K) | the fit's range | 66.64 − 66.91 | −0.27 |
| Grüneisen parameter, αBV/Cv | supercell, mesh and strain | 0.73 − 0.73 | 0.00 |
| Grüneisen parameter, αBV/Cv | the two theories | 1.19 × 0.0112, which is BV/Cv in 10⁶ K | 0.01 |
| Cp (J/(K mol of atoms)) | supercell, mesh and strain | 23.36 − 23.36 | 0.00 |
| Cp (J/(K mol of atoms)) | the expansion's bar | 2 × 1.19/65.72 × 0.35, which is Cp − Cv | 0.01 |
| Vibrational entropy (J/(K mol of atoms)) | supercell, mesh and strain | 31.98 − 31.98 | 0.00 |
| Static bulk modulus (GPa) | supercell, mesh and strain | 18.67 − 18.65 | 0.02 |
| Bulk modulus, quasi-harmonic over volume (GPa) | the fit's range | 16.53 − 16.42 | 0.11 |

A value's bar is the root of the sum of the squares of its changes, and at least one in the last place that is printed.

### The polymorph's values

| At 300 K | Value | Error bar | The bar covers | Spread among orderings |
| --- | --- | --- | --- | --- |
| Volume expansion, first order (10⁻⁶/K) | 65.7 | ±1.6 | supercell, mesh and strain; the two theories | 0.0 |
| Volume expansion, quasi-harmonic over volume (10⁻⁶/K) | 67.2 | ±1.6 | the two theories; the fit's range | 0.3 |
| Grüneisen parameter, αBV/Cv | 0.73 | ±0.02 | supercell, mesh and strain; the two theories | 0.00 |
| Cp (J/(K mol of atoms)) | 23.44 | ±0.02 | supercell, mesh and strain; the expansion's bar | 0.08 |
| Vibrational entropy (J/(K mol of atoms)) | 32.08 | ±0.01 | supercell, mesh and strain | 0.10 |
| Static bulk modulus (GPa) | 18.6 | ±0.1 | supercell, mesh and strain | 0.0 |
| Bulk modulus, quasi-harmonic over volume (GPa) | 16.4 | ±0.1 | the fit's range | 0.0 |
| Cp (J/(g K)) | 0.579 | ±0.001 | supercell, mesh and strain; the expansion's bar | 0.002 |
| Debye temperature of the hot limit, from the mean square frequency (K) | 388 | not calculated | nothing | 1 |

The linear expansion of ordering F2-13 at 300 K, to first order and in 10⁻⁶/K, is:

| Run | Along a | Along b | Along c | Least principal value | Middle | Greatest |
| --- | --- | --- | --- | --- | --- | --- |
| Main | 30.4 | −0.4 | 42.3 | −9.1 | 28.3 | 46.4 |
| Repeated with other settings | 30.2 | 0.3 | 42.3 | −8.5 | 28.3 | 46.2 |

As a test, six supercells were drawn from the harmonic phonons' own distribution of displacements, with zero-point motion. This is the rms force that the harmonic constants miss in them, as a share of the whole, at the first of 100, 300 and 600 K where it passes 40%. The test's supercell is smaller than the phonons', and has harmonic constants of its own. A large share need not shift an element's mean frequency much.

| T (K) | All atoms of ordering F2-13 | Cl | V | Mn | Fe |
| --- | --- | --- | --- | --- | --- |
| 600 | 44% | 41% | 46% | 48% | 47% |

| T (K) | All atoms of ordering F2-1 | Cl | V | Mn | Fe |
| --- | --- | --- | --- | --- | --- |
| 600 | 37% | 36% | 35% | 43% | 43% |

Each error bar is the weighted mean of the orderings' own. No bar covers anharmonicity beyond the quasi-harmonic level or the functional's error. The potential has no spins, so magnetic order, its heat capacity and its coupling to the lattice are left out. In ordering F2-13 44% of the rms force at 600 K isn't harmonic, so its values at that temperature and above are rough. For Mn in ordering F2-1 43% of the rms force isn't harmonic at 600 K, so that element's motion is rough from there. No separate long-range electric term is added to the phonons, so the splitting of longitudinal from transverse optical modes is missing at Γ and rough near it. Values above room temperature assume that the phase survives.

## Thermal conductivity of the lattice of polymorph F2

The phonons here are calculated in the learned interatomic potential that was used for the structure search.

Phonons carry heat in two ways. Each mode travels as a particle until it is scattered, which gives κ = Σ c·v·v·τ/V from its heat capacity c, group velocity v and lifetime τ. Where branches lie closer together than their widths, heat also passes between them like a wave. That second part, the coherence, comes from the terms of the Green–Kubo formula that join two different branches at one wave vector, each weighted by a Lorentzian of their difference in frequency with the sum of their widths. It is negligible in simple crystals, but its share grows with temperature, and it can dominate in large or soft cells. Both need the modes' widths, and so the cubic part of the energy.

Polymorph F2 is an ensemble of orderings. The values are for ordering F2-13 (P1, 44 atoms) and ordering F2-1 (P-1, 22 atoms), which stand for 51% and 49% of its weight at 300 K, each for itself and for any uncalculated orderings that are assigned to it. Its values are their averages with those weights, scaled to add up to one, at every temperature, and a spread is their weighted standard deviation. Each is a periodic ordering, so disorder within a crystal isn't included.

### Ordering F2-13

The structure (44 atoms in the primitive cell) is at rest in the potential, and its harmonic constants come from a supercell of 1716 atoms.

#### How anharmonic it is

Six supercells were drawn at each temperature from the harmonic phonons' own distribution of displacements, with zero-point motion and without modes under 0.3 THz. The measure is the rms of the force that the harmonic constants miss, over the rms of the whole force. The test's supercell is smaller than the phonons', and has harmonic constants of its own. Perturbation theory is taken here to be rough where that passes 0.4.

| T (K) | All atoms | Cl | V | Mn | Fe |
| --- | --- | --- | --- | --- | --- |
| 100 | 0.215 | 0.209 | 0.238 | 0.210 | 0.209 |
| 300 | 0.310 | 0.296 | 0.308 | 0.338 | 0.350 |
| 600 | 0.436 | 0.414 | 0.456 | 0.481 | 0.468 |

#### Third-order force constants

Each atom of the primitive cell was moved by ±0.03 Å along each axis, together with each atom within 5.90 Å of it, in a supercell of 132 atoms. That took 57,456 supercells. From the force F on a third atom, Φ = −[F(+,+) − F(+,−) − F(−,+) + F(−,−)]/(4h²), where h is the step. The constants were kept for the 26,948 ordered sets of three atoms, the first in the primitive cell, that all lie within that range of one another. They should not depend on the order of the three, and averaging over the orders changed them by 1.24%. They should also sum to zero over any one atom, since moving the whole crystal costs nothing. The cut-off breaks that rule slightly, and restoring it changed them by 3.31%.

#### Widths

A mode decays into two others, or merges with one, at a rate given by the golden rule, and its width is that rate over 2π. The sum runs over a mesh of 96 wave vectors, of which 52 are distinct, with tetrahedra for the conservation of energy. Natural isotopes add a width that doesn't depend on temperature. Widths here are full widths in THz, and a lifetime is τ = 1/(2π × width). These are the optical modes at Γ. The rule fails for a mode that is wider than its frequency, and overstates the isotopes' width in a flat branch. No separate long-range electric term is added to the phonons, so the splitting of longitudinal from transverse optical modes is missing at Γ and rough near it.

| Mode | THz | Width at 100 K | 300 K | 600 K | From isotopes | Lifetime at 300 K (ps) |
| --- | --- | --- | --- | --- | --- | --- |
| 4 | 1.25 | 0.0114 | 0.0428 | 0.0879 | 0.0001 | 3.71 |
| 5 | 1.46 | 0.0083 | 0.0328 | 0.0677 | 0.0002 | 4.84 |
| 6 | 1.50 | 0.0139 | 0.0589 | 0.1224 | 0.0002 | 2.69 |
| 7 | 1.54 | 0.0093 | 0.0363 | 0.0747 | 0.0002 | 4.37 |
| 8 | 1.63 | 0.0471 | 0.1786 | 0.3661 | 0.0002 | 0.890 |
| 9 | 1.71 | 0.1079 | 0.4044 | 0.8286 | 0.0002 | 0.393 |
| 10 | 1.92 | 0.1411 | 0.5252 | 1.0748 | 0.0001 | 0.303 |
| 11 | 2.02 | 0.0241 | 0.0989 | 0.2047 | 0.0003 | 1.61 |
| 12 | 2.03 | 0.0124 | 0.0544 | 0.1137 | 0.0003 | 2.91 |
| 13 | 2.05 | 0.0185 | 0.0744 | 0.1539 | 0.0003 | 2.13 |
| 14 | 2.09 | 0.0380 | 0.1486 | 0.3061 | 0.0006 | 1.07 |
| 15 | 2.11 | 0.1570 | 0.5835 | 1.1940 | 0.0003 | 0.273 |
| 16 | 2.18 | 0.0239 | 0.0979 | 0.2028 | 0.0002 | 1.62 |
| 17 | 2.25 | 0.0591 | 0.2215 | 0.4540 | 0.0003 | 0.717 |
| 18 | 2.40 | 0.0203 | 0.0773 | 0.1590 | 0.0009 | 2.03 |
| 19 | 2.55 | 0.0180 | 0.0750 | 0.1560 | 0.0014 | 2.08 |
| 20 | 2.74 | 0.0819 | 0.3221 | 0.6646 | 0.0028 | 0.490 |
| 21 | 2.77 | 0.2936 | 1.0525 | 2.1470 | 0.0015 | 0.151 |
| 22 | 2.79 | 0.0682 | 0.2585 | 0.5310 | 0.0025 | 0.610 |
| 23 | 2.85 | 0.0505 | 0.1852 | 0.3791 | 0.0011 | 0.854 |
| 24 | 2.91 | 0.0315 | 0.1241 | 0.2564 | 0.0028 | 1.25 |
| 25 | 2.92 | 0.0263 | 0.1055 | 0.2181 | 0.0039 | 1.45 |
| 26 | 2.96 | 0.0345 | 0.1407 | 0.2914 | 0.0037 | 1.10 |
| 27 | 3.06 | 0.0439 | 0.1696 | 0.3489 | 0.0023 | 0.926 |
| 28 | 3.12 | 0.0255 | 0.1078 | 0.2245 | 0.0039 | 1.42 |
| 29 | 3.14 | 0.0266 | 0.1103 | 0.2291 | 0.0035 | 1.40 |
| 30 | 3.17 | 0.0335 | 0.1432 | 0.2987 | 0.0023 | 1.09 |
| 31 | 3.19 | 0.0227 | 0.0952 | 0.1979 | 0.0025 | 1.63 |
| 32 | 3.26 | 0.0560 | 0.2152 | 0.4435 | 0.0015 | 0.735 |
| 33 | 3.29 | 0.0983 | 0.3778 | 0.7782 | 0.0014 | 0.420 |
| 34 | 3.31 | 0.0747 | 0.2850 | 0.5871 | 0.0037 | 0.551 |
| 35 | 3.32 | 0.0763 | 0.2923 | 0.6021 | 0.0031 | 0.539 |
| 36 | 3.41 | 0.0677 | 0.2564 | 0.5270 | 0.0021 | 0.616 |
| 37 | 3.50 | 0.0412 | 0.1652 | 0.3425 | 0.0021 | 0.951 |
| 38 | 3.62 | 0.0249 | 0.0960 | 0.1976 | 0.0036 | 1.60 |
| 39 | 3.63 | 0.0948 | 0.3666 | 0.7555 | 0.0033 | 0.430 |
| 40 | 3.68 | 0.0640 | 0.2422 | 0.4981 | 0.0010 | 0.654 |
| 41 | 3.73 | 0.0423 | 0.1649 | 0.3403 | 0.0038 | 0.944 |
| 42 | 3.75 | 0.1382 | 0.4720 | 0.9601 | 0.0016 | 0.336 |
| 43 | 3.85 | 0.0414 | 0.1500 | 0.3071 | 0.0027 | 1.04 |
| 44 | 4.12 | 0.0680 | 0.2431 | 0.4970 | 0.0019 | 0.650 |
| 45 | 4.16 | 0.0729 | 0.2695 | 0.5519 | 0.0045 | 0.581 |
| 46 | 4.20 | 0.0875 | 0.3076 | 0.6278 | 0.0042 | 0.510 |
| 47 | 4.23 | 0.5778 | 1.7882 | 3.5977 | 0.0042 | 0.0888 |
| 48 | 4.31 | 0.2814 | 0.8848 | 1.7839 | 0.0014 | 0.180 |
| 49 | 4.37 | 0.7773 | 2.4362 | overdamped | 0.0015 | 0.0653 |
| 50 | 4.38 | 0.4688 | 1.4615 | 2.9439 | 0.0023 | 0.109 |
| 51 | 4.42 | 0.0440 | 0.1673 | 0.3444 | 0.0018 | 0.941 |
| 52 | 4.46 | 0.2194 | 0.6868 | 1.3837 | 0.0045 | 0.230 |
| 53 | 4.66 | 0.0466 | 0.1676 | 0.3427 | 0.0045 | 0.925 |
| 54 | 4.68 | 0.0507 | 0.1826 | 0.3736 | 0.0126 | 0.815 |
| 55 | 4.75 | 0.0801 | 0.2797 | 0.5709 | 0.0103 | 0.549 |
| 56 | 4.85 | 0.0697 | 0.2441 | 0.4979 | 0.0052 | 0.639 |
| 57 | 4.90 | 0.0669 | 0.2485 | 0.5109 | 0.0156 | 0.603 |
| 58 | 4.94 | 0.0614 | 0.2125 | 0.4331 | 0.0083 | 0.721 |
| 59 | 4.96 | 0.0599 | 0.2028 | 0.4124 | 0.0081 | 0.755 |
| 60 | 4.99 | 0.2026 | 0.6603 | 1.3377 | 0.0132 | 0.236 |
| 61 | 5.09 | 0.0813 | 0.2704 | 0.5491 | 0.0085 | 0.571 |
| 62 | 5.14 | 0.1098 | 0.3647 | 0.7407 | 0.0045 | 0.431 |
| 63 | 5.15 | 0.0581 | 0.2038 | 0.4159 | 0.0043 | 0.765 |
| 64 | 5.24 | 0.1991 | 0.6521 | 1.3228 | 0.0021 | 0.243 |
| 65 | 5.27 | 0.1795 | 0.5599 | 1.1288 | 0.0142 | 0.277 |
| 66 | 5.36 | 0.1071 | 0.3554 | 0.7218 | 0.0000 | 0.448 |
| 67 | 5.39 | 0.0989 | 0.3175 | 0.6421 | 0.0039 | 0.495 |
| 68 | 5.49 | 0.1099 | 0.3383 | 0.6804 | 0.0012 | 0.469 |
| 69 | 5.55 | 0.0929 | 0.2985 | 0.6036 | 0.0009 | 0.531 |
| 70 | 5.68 | 0.4834 | 1.4376 | 2.8825 | 0.0056 | 0.110 |
| 71 | 5.84 | 0.1357 | 0.4339 | 0.8774 | 0.0190 | 0.351 |
| 72 | 5.91 | 0.1615 | 0.5076 | 1.0241 | 0.0202 | 0.302 |
| 73 | 6.01 | 0.1164 | 0.3756 | 0.7601 | 0.0294 | 0.393 |
| 74 | 6.08 | 0.1179 | 0.3918 | 0.7959 | 0.0142 | 0.392 |
| 75 | 6.19 | 0.4630 | 1.3885 | 2.7865 | 0.0104 | 0.114 |
| 76 | 6.22 | 0.1742 | 0.5581 | 1.1290 | 0.0088 | 0.281 |
| 77 | 6.28 | 0.1284 | 0.3917 | 0.7876 | 0.0021 | 0.404 |
| 78 | 6.45 | 0.7834 | 2.1885 | 4.3537 | 0.0177 | 0.0721 |
| 79 | 6.52 | 0.2819 | 0.8160 | 1.6307 | 0.0790 | 0.178 |
| 80 | 6.58 | 0.1751 | 0.5035 | 1.0055 | 0.0200 | 0.304 |
| 81 | 6.67 | 0.2242 | 0.6597 | 1.3217 | 0.0480 | 0.225 |
| 82 | 6.75 | 0.1534 | 0.4376 | 0.8729 | 0.0425 | 0.332 |
| 83 | 6.82 | 0.2229 | 0.6110 | 1.2121 | 0.0086 | 0.257 |
| 84 | 6.83 | 0.1680 | 0.4779 | 0.9535 | 0.0158 | 0.322 |
| 85 | 6.89 | 0.1980 | 0.5626 | 1.1219 | 0.0046 | 0.281 |
| 86 | 6.92 | 0.1202 | 0.3450 | 0.6888 | 0.0128 | 0.445 |
| 87 | 7.04 | 0.1724 | 0.4963 | 0.9917 | 0.0092 | 0.315 |
| 88 | 7.06 | 0.1533 | 0.4271 | 0.8497 | 0.0185 | 0.357 |
| 89 | 7.10 | 0.1148 | 0.3321 | 0.6641 | 0.0225 | 0.449 |
| 90 | 7.11 | 0.1055 | 0.3121 | 0.6258 | 0.0112 | 0.492 |
| 91 | 7.14 | 0.1046 | 0.3008 | 0.6010 | 0.0271 | 0.485 |
| 92 | 7.17 | 0.1237 | 0.3423 | 0.6802 | 0.0122 | 0.449 |
| 93 | 7.38 | 0.1201 | 0.3364 | 0.6695 | 0.0023 | 0.470 |
| 94 | 7.40 | 0.1224 | 0.3442 | 0.6856 | 0.0204 | 0.436 |
| 95 | 7.43 | 0.1333 | 0.3722 | 0.7405 | 0.0163 | 0.410 |
| 96 | 7.52 | 0.1401 | 0.3978 | 0.7935 | 0.0183 | 0.382 |
| 97 | 7.61 | 0.1118 | 0.3092 | 0.6144 | 0.0309 | 0.468 |
| 98 | 7.70 | 0.3247 | 0.8353 | 1.6444 | 0.0113 | 0.188 |
| 99 | 7.73 | 0.1255 | 0.3299 | 0.6513 | 0.0138 | 0.463 |
| 100 | 7.78 | 0.1283 | 0.3421 | 0.6764 | 0.0092 | 0.453 |
| 101 | 7.87 | 0.1102 | 0.2910 | 0.5748 | 0.0135 | 0.523 |
| 102 | 7.94 | 0.0890 | 0.2265 | 0.4451 | 0.0617 | 0.552 |
| 103 | 8.03 | 0.1321 | 0.3425 | 0.6747 | 0.0039 | 0.459 |
| 104 | 8.23 | 0.1180 | 0.3023 | 0.5945 | 0.0092 | 0.511 |
| 105 | 8.28 | 0.1305 | 0.3468 | 0.6854 | 0.0406 | 0.411 |
| 106 | 8.33 | 0.1636 | 0.4253 | 0.8382 | 0.0173 | 0.360 |
| 107 | 8.36 | 0.2142 | 0.5428 | 1.0661 | 0.0105 | 0.288 |
| 108 | 8.43 | 0.1328 | 0.3343 | 0.6559 | 0.0039 | 0.470 |
| 109 | 8.53 | 0.1969 | 0.4941 | 0.9689 | 0.0374 | 0.299 |
| 110 | 8.60 | 0.1425 | 0.3552 | 0.6960 | 0.1635 | 0.307 |
| 111 | 8.63 | 0.0745 | 0.1898 | 0.3730 | 0.0111 | 0.792 |
| 112 | 8.72 | 0.1007 | 0.2516 | 0.4932 | 0.0524 | 0.524 |
| 113 | 8.74 | 0.1302 | 0.3230 | 0.6325 | 0.0739 | 0.401 |
| 114 | 8.80 | 0.0761 | 0.1957 | 0.3851 | 0.0024 | 0.803 |
| 115 | 8.84 | 0.2707 | 0.6549 | 1.2779 | 0.0060 | 0.241 |
| 116 | 8.91 | 0.2969 | 0.7236 | 1.4134 | 0.0037 | 0.219 |
| 117 | 9.04 | 0.3113 | 0.7473 | 1.4568 | 0.0154 | 0.209 |
| 118 | 9.14 | 0.5545 | 1.3326 | 2.5980 | 0.0167 | 0.118 |
| 119 | 9.34 | 0.1854 | 0.4382 | 0.8522 | 0.0775 | 0.309 |
| 120 | 9.43 | 0.1501 | 0.3566 | 0.6940 | 0.0812 | 0.364 |
| 121 | 9.46 | 0.2799 | 0.6526 | 1.2667 | 0.0079 | 0.241 |
| 122 | 9.67 | 0.2804 | 0.6537 | 1.2687 | 0.0023 | 0.243 |
| 123 | 9.74 | 0.2030 | 0.4674 | 0.9057 | 0.0099 | 0.333 |
| 124 | 9.91 | 0.3009 | 0.6924 | 1.3411 | 0.0272 | 0.221 |
| 125 | 10.05 | 0.2710 | 0.6164 | 1.1919 | 0.0103 | 0.254 |
| 126 | 10.12 | 0.1860 | 0.4272 | 0.8271 | 0.0035 | 0.369 |
| 127 | 10.27 | 0.1905 | 0.4364 | 0.8443 | 0.0134 | 0.354 |
| 128 | 10.41 | 0.3176 | 0.7222 | 1.3958 | 0.0133 | 0.216 |
| 129 | 10.48 | 0.3061 | 0.6875 | 1.3264 | 0.0207 | 0.225 |
| 130 | 10.54 | 0.2152 | 0.4855 | 0.9373 | 0.0103 | 0.321 |
| 131 | 10.62 | 0.1427 | 0.3206 | 0.6184 | 0.0125 | 0.478 |
| 132 | 10.79 | 0.2010 | 0.4570 | 0.8828 | 0.0062 | 0.344 |

Over the whole mesh at 300 K, with the branches numbered by frequency and the means weighted by heat capacity:

| Branch | Mean THz | Heat capacity (kJ/(m³ K)) | Mean speed (km/s) | Mean width (THz) | Particle conductivity (mW/(m K)) |
| --- | --- | --- | --- | --- | --- |
| 1 | 0.78 | 13.6 | 1.630 | 0.0313 | 124.5 |
| 2 | 0.94 | 13.6 | 1.857 | 0.0412 | 149.8 |
| 3 | 1.14 | 13.5 | 1.752 | 0.0482 | 125.6 |
| 4 | 1.29 | 13.7 | 1.343 | 0.0566 | 39.3 |
| 5 | 1.40 | 13.7 | 1.354 | 0.0691 | 41.7 |
| 6 | 1.48 | 13.7 | 0.997 | 0.0746 | 16.8 |
| 7 | 1.56 | 13.7 | 0.827 | 0.0929 | 10.9 |
| 8 | 1.63 | 13.6 | 0.758 | 0.0859 | 6.9 |
| 9 | 1.70 | 13.6 | 0.815 | 0.0914 | 12.9 |
| 10 | 1.78 | 13.6 | 0.638 | 0.1245 | 4.5 |
| 11 | 1.85 | 13.6 | 0.636 | 0.1258 | 4.7 |
| 12 | 1.96 | 13.6 | 0.673 | 0.1273 | 6.6 |
| 13 | 2.03 | 13.6 | 0.492 | 0.1597 | 3.4 |
| 14 | 2.08 | 13.6 | 0.389 | 0.2067 | 1.0 |
| 15 | 2.15 | 13.6 | 0.689 | 0.5327 | 2.4 |
| 16 | 2.25 | 13.6 | 0.884 | 0.5846 | 3.4 |
| 17 | 2.35 | 13.6 | 0.623 | 0.3202 | 3.1 |
| 18 | 2.44 | 13.5 | 0.465 | 0.2632 | 1.3 |
| 19 | 2.51 | 13.5 | 0.529 | 0.1954 | 3.2 |
| 20 | 2.57 | 13.5 | 0.542 | 0.1768 | 2.9 |
| 21 | 2.67 | 13.5 | 0.571 | 0.4408 | 1.2 |
| 22 | 2.75 | 13.5 | 0.403 | 0.2571 | 1.1 |
| 23 | 2.80 | 13.5 | 0.411 | 0.1989 | 1.1 |
| 24 | 2.86 | 13.5 | 0.397 | 0.1757 | 1.5 |
| 25 | 2.91 | 13.5 | 0.300 | 0.1682 | 0.6 |
| 26 | 2.95 | 13.5 | 0.301 | 0.1520 | 0.6 |
| 27 | 3.00 | 13.5 | 0.355 | 0.1701 | 2.0 |
| 28 | 3.04 | 13.5 | 0.297 | 0.1350 | 0.8 |
| 29 | 3.10 | 13.4 | 0.211 | 0.1709 | 0.3 |
| 30 | 3.15 | 13.4 | 0.283 | 0.1860 | 0.5 |
| 31 | 3.20 | 13.4 | 0.172 | 0.1831 | 0.2 |
| 32 | 3.27 | 13.4 | 0.242 | 0.2330 | 0.3 |
| 33 | 3.31 | 13.4 | 0.203 | 0.2612 | 0.2 |
| 34 | 3.37 | 13.4 | 0.323 | 0.2481 | 0.4 |
| 35 | 3.42 | 13.4 | 0.438 | 0.2676 | 0.7 |
| 36 | 3.48 | 13.4 | 0.264 | 0.2681 | 0.3 |
| 37 | 3.53 | 13.4 | 0.304 | 0.2360 | 0.4 |
| 38 | 3.58 | 13.4 | 0.318 | 0.2831 | 0.4 |
| 39 | 3.65 | 13.3 | 0.433 | 0.2371 | 0.8 |
| 40 | 3.72 | 13.3 | 0.380 | 0.3577 | 0.4 |
| 41 | 3.80 | 13.3 | 0.289 | 0.3577 | 0.3 |
| 42 | 3.87 | 13.3 | 0.331 | 0.3385 | 0.3 |
| 43 | 3.94 | 13.3 | 0.441 | 0.5927 | 0.4 |
| 44 | 4.06 | 13.2 | 0.336 | 0.5348 | 0.3 |
| 45 | 4.14 | 13.2 | 0.307 | 0.3482 | 0.3 |
| 46 | 4.17 | 13.2 | 0.335 | 0.3606 | 0.3 |
| 47 | 4.21 | 13.2 | 0.291 | 0.3441 | 0.3 |
| 48 | 4.27 | 13.2 | 0.396 | 0.4044 | 0.5 |
| 49 | 4.35 | 13.2 | 0.330 | 0.7348 | 0.2 |
| 50 | 4.43 | 13.2 | 0.342 | 1.4496 | 0.2 |
| 51 | 4.47 | 13.2 | 0.252 | 0.5813 | 0.1 |
| 52 | 4.53 | 13.1 | 0.318 | 0.6575 | 0.2 |
| 53 | 4.62 | 13.1 | 0.401 | 0.5454 | 0.3 |
| 54 | 4.68 | 13.1 | 0.259 | 0.3099 | 0.2 |
| 55 | 4.74 | 13.1 | 0.258 | 0.2963 | 0.2 |
| 56 | 4.83 | 13.1 | 0.319 | 0.3770 | 0.2 |
| 57 | 4.89 | 13.0 | 0.150 | 0.3613 | 0.1 |
| 58 | 4.96 | 13.0 | 0.163 | 0.3903 | 0.1 |
| 59 | 4.99 | 13.0 | 0.175 | 0.3846 | 0.1 |
| 60 | 5.03 | 13.0 | 0.205 | 0.4297 | 0.1 |
| 61 | 5.08 | 13.0 | 0.122 | 0.3149 | 0.0 |
| 62 | 5.12 | 13.0 | 0.178 | 0.4040 | 0.1 |
| 63 | 5.17 | 13.0 | 0.131 | 0.3921 | 0.0 |
| 64 | 5.22 | 13.0 | 0.119 | 0.5344 | 0.0 |
| 65 | 5.28 | 12.9 | 0.149 | 0.5359 | 0.0 |
| 66 | 5.33 | 12.9 | 0.170 | 0.4857 | 0.1 |
| 67 | 5.42 | 12.9 | 0.221 | 0.4662 | 0.1 |
| 68 | 5.52 | 12.9 | 0.194 | 0.4562 | 0.1 |
| 69 | 5.59 | 12.8 | 0.197 | 0.7223 | 0.1 |
| 70 | 5.66 | 12.8 | 0.226 | 0.8058 | 0.1 |
| 71 | 5.83 | 12.8 | 0.146 | 0.3955 | 0.0 |
| 72 | 5.92 | 12.7 | 0.177 | 0.4101 | 0.1 |
| 73 | 6.01 | 12.7 | 0.226 | 0.5085 | 0.1 |
| 74 | 6.06 | 12.7 | 0.196 | 0.5910 | 0.1 |
| 75 | 6.15 | 12.7 | 0.147 | 0.5962 | 0.0 |
| 76 | 6.20 | 12.6 | 0.150 | 0.5365 | 0.0 |
| 77 | 6.33 | 12.6 | 0.275 | 1.2394 | 0.1 |
| 78 | 6.43 | 12.6 | 0.201 | 1.1844 | 0.0 |
| 79 | 6.52 | 12.5 | 0.099 | 0.7938 | 0.0 |
| 80 | 6.59 | 12.5 | 0.222 | 0.7096 | 0.1 |
| 81 | 6.66 | 12.5 | 0.157 | 0.6916 | 0.0 |
| 82 | 6.71 | 12.5 | 0.205 | 0.7667 | 0.1 |
| 83 | 6.76 | 12.5 | 0.193 | 0.6591 | 0.1 |
| 84 | 6.81 | 12.4 | 0.220 | 0.6244 | 0.1 |
| 85 | 6.91 | 12.4 | 0.157 | 0.5012 | 0.1 |
| 86 | 6.94 | 12.4 | 0.121 | 0.5176 | 0.0 |
| 87 | 7.00 | 12.4 | 0.142 | 0.4450 | 0.0 |
| 88 | 7.06 | 12.4 | 0.198 | 0.4124 | 0.1 |
| 89 | 7.11 | 12.3 | 0.180 | 0.3902 | 0.1 |
| 90 | 7.15 | 12.3 | 0.204 | 0.3748 | 0.1 |
| 91 | 7.19 | 12.3 | 0.278 | 0.3379 | 0.2 |
| 92 | 7.24 | 12.3 | 0.290 | 0.3783 | 0.2 |
| 93 | 7.35 | 12.2 | 0.133 | 0.4709 | 0.0 |
| 94 | 7.41 | 12.2 | 0.163 | 0.3552 | 0.1 |
| 95 | 7.45 | 12.2 | 0.182 | 0.3480 | 0.1 |
| 96 | 7.53 | 12.2 | 0.179 | 0.4021 | 0.1 |
| 97 | 7.61 | 12.1 | 0.190 | 0.3677 | 0.1 |
| 98 | 7.67 | 12.1 | 0.252 | 0.3797 | 0.2 |
| 99 | 7.73 | 12.1 | 0.257 | 0.3762 | 0.2 |
| 100 | 7.80 | 12.1 | 0.280 | 0.3886 | 0.2 |
| 101 | 7.88 | 12.0 | 0.319 | 0.3574 | 0.3 |
| 102 | 7.94 | 12.0 | 0.169 | 0.3270 | 0.1 |
| 103 | 8.01 | 12.0 | 0.340 | 0.3831 | 0.3 |
| 104 | 8.20 | 11.9 | 0.263 | 0.4476 | 0.2 |
| 105 | 8.28 | 11.9 | 0.169 | 0.4503 | 0.1 |
| 106 | 8.35 | 11.9 | 0.154 | 0.4659 | 0.0 |
| 107 | 8.40 | 11.8 | 0.203 | 0.4439 | 0.1 |
| 108 | 8.47 | 11.8 | 0.153 | 0.4156 | 0.0 |
| 109 | 8.52 | 11.8 | 0.132 | 0.4452 | 0.0 |
| 110 | 8.61 | 11.7 | 0.103 | 0.4242 | 0.0 |
| 111 | 8.66 | 11.7 | 0.087 | 0.3258 | 0.0 |
| 112 | 8.71 | 11.7 | 0.072 | 0.3694 | 0.0 |
| 113 | 8.73 | 11.7 | 0.070 | 0.3637 | 0.0 |
| 114 | 8.77 | 11.7 | 0.085 | 0.3625 | 0.0 |
| 115 | 8.82 | 11.7 | 0.074 | 0.5095 | 0.0 |
| 116 | 8.96 | 11.6 | 0.203 | 0.8333 | 0.0 |
| 117 | 9.07 | 11.5 | 0.272 | 0.8294 | 0.1 |
| 118 | 9.19 | 11.5 | 0.406 | 1.0998 | 0.1 |
| 119 | 9.35 | 11.4 | 0.180 | 0.6450 | 0.0 |
| 120 | 9.42 | 11.4 | 0.182 | 0.5333 | 0.0 |
| 121 | 9.50 | 11.4 | 0.171 | 0.6597 | 0.0 |
| 122 | 9.65 | 11.3 | 0.125 | 0.7274 | 0.0 |
| 123 | 9.80 | 11.2 | 0.243 | 0.5323 | 0.1 |
| 124 | 9.92 | 11.2 | 0.282 | 0.7165 | 0.1 |
| 125 | 10.09 | 11.1 | 0.177 | 0.5611 | 0.0 |
| 126 | 10.19 | 11.0 | 0.232 | 0.4788 | 0.1 |
| 127 | 10.30 | 11.0 | 0.235 | 0.4863 | 0.1 |
| 128 | 10.43 | 10.9 | 0.310 | 0.5923 | 0.1 |
| 129 | 10.50 | 10.9 | 0.258 | 0.6684 | 0.1 |
| 130 | 10.59 | 10.9 | 0.292 | 0.5116 | 0.1 |
| 131 | 10.74 | 10.8 | 0.361 | 0.5343 | 0.2 |
| 132 | 11.00 | 10.7 | 0.751 | 0.4967 | 0.8 |

The heat capacity comes to 1.67 MJ/(m³ K), and the last column to 0.589 W/(m K). The mean mode moves at 0.35 km/s and has a width of 0.42 THz, against a mean spacing between branches of 11.30/132 = 0.086 THz. Weighted by the particle conductivity, the median speed is 2.18 km/s, the median lifetime 7.4 ps and the median mean free path 18 nm.

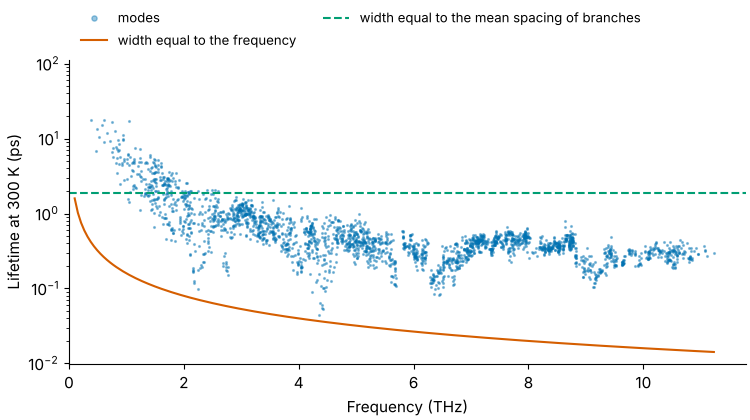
The lifetimes at 300 K of 2,500 modes of ordering F2-13, picked at random from the mesh's distinct wave vectors. Modes below the dashed line overlap their neighbours, as do some above it where branches crowd. Below the solid line a mode would hardly oscillate, and none of those drawn lies there.

#### The conductivity

Conductivities are in W/(m K). x, y and z are the Cartesian axes in which the conventional cell's unit vectors are a = (1.000, 0.000, 0.000), b = (−0.140, 0.990, 0.000), c = (−0.128, −0.303, 0.944).

| T (K) | xx | yy | zz | yz | xz | xy | Mean as particles | Mean between branches | Mean in total | Width ÷ frequency, capped at 100%, mean by heat capacity |
| --- | --- | --- | --- | --- | --- | --- | --- | --- | --- | --- |
| 50 | 5.507 | 6.075 | 5.972 | −0.775 | 1.312 | 0.836 | 5.729 | 0.123 | 5.852 | 0.9% |
| 100 | 2.142 | 2.462 | 2.347 | −0.319 | 0.504 | 0.353 | 2.066 | 0.251 | 2.317 | 2.5% |
| 150 | 1.420 | 1.683 | 1.576 | −0.220 | 0.351 | 0.268 | 1.256 | 0.304 | 1.560 | 3.9% |
| 200 | 1.113 | 1.346 | 1.253 | −0.178 | 0.290 | 0.229 | 0.909 | 0.329 | 1.237 | 5.2% |
| 300 | 0.833 | 1.030 | 0.959 | −0.140 | 0.233 | 0.188 | 0.589 | 0.351 | 0.941 | 7.9% |
| 400 | 0.702 | 0.876 | 0.820 | −0.120 | 0.203 | 0.163 | 0.438 | 0.361 | 0.799 | 10.5% |
| 500 | 0.625 | 0.784 | 0.737 | −0.108 | 0.184 | 0.146 | 0.349 | 0.367 | 0.715 | 13.1% |
| 600 | 0.575 | 0.722 | 0.682 | −0.098 | 0.170 | 0.133 | 0.290 | 0.370 | 0.660 | 15.6% |
| 750 | 0.526 | 0.660 | 0.626 | −0.088 | 0.153 | 0.119 | 0.231 | 0.373 | 0.604 | 19.3% |
| 900 | 0.494 | 0.618 | 0.587 | −0.079 | 0.139 | 0.108 | 0.193 | 0.374 | 0.566 | 23.0% |

At 300 K the principal values are 0.543, 1.14 and 1.14, and the terms between branches give 37% of the mean. From 300 to 600 K the mean goes as T to the power −0.51, where particles with a classical heat capacity would give −1. The value at 50 K hangs on few modes, and is the least sure.

With the heat capacity C, the mean conductivity gives the diffusivity κ/C, which sets how fast a change of temperature spreads, and the effusivity √(κC), which sets how much heat a surface takes up.

| T (K) | κ (W/(m K)) | C (MJ/(m³ K)) | Diffusivity (mm²/s) | Effusivity (W √s/(m² K)) |
| --- | --- | --- | --- | --- |
| 100 | 2.32 | 1.04 | 2.22 | 1550 |
| 300 | 0.941 | 1.67 | 0.563 | 1250 |
| 600 | 0.660 | 1.77 | 0.372 | 1080 |

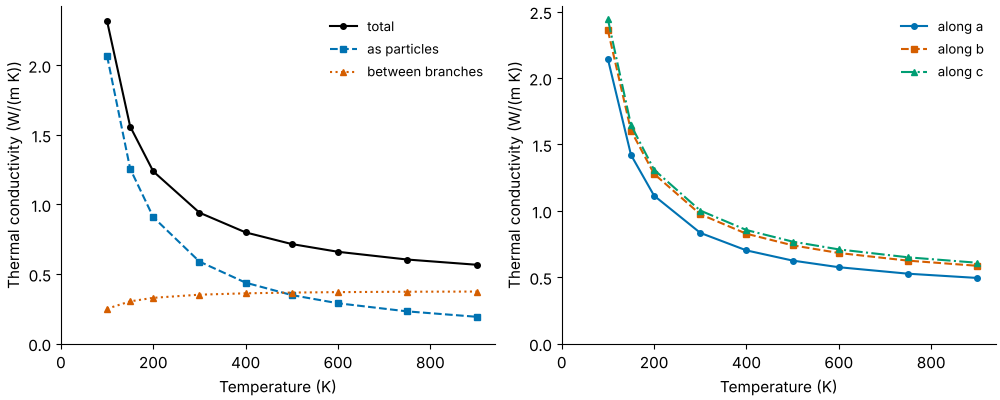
The lattice's thermal conductivity of ordering F2-13, from the first run (on a mesh, with Lorentzian lines), as the mean over directions with its two parts (left), and in total along the conventional cell's axes (right).

#### Which phonons carry it

| Frequency (THz) | Particle conductivity at 300 K (mW/(m K)) |
| --- | --- |
| 0.00 to 0.57 | 82.9 |
| 0.57 to 1.13 | 278.9 |
| 1.13 to 1.70 | 161.7 |
| 1.70 to 2.26 | 29.3 |
| 2.26 to 2.83 | 15.1 |
| 2.83 to 3.39 | 7.7 |
| 3.39 to 3.96 | 3.8 |
| 3.96 to 4.53 | 2.4 |
| 4.53 to 5.09 | 1.5 |
| 5.09 to 5.66 | 0.5 |
| 5.66 to 6.22 | 0.4 |
| 6.22 to 6.79 | 0.4 |
| 6.79 to 7.36 | 0.8 |
| 7.36 to 7.92 | 1.1 |
| 7.92 to 8.49 | 0.8 |
| 8.49 to 9.05 | 0.2 |
| 9.05 to 9.62 | 0.3 |
| 9.62 to 10.18 | 0.3 |
| 10.18 to 10.75 | 0.5 |
| 10.75 to 11.32 | 0.8 |

| Mean free path up to (nm) | Share of the particle conductivity |
| --- | --- |
| 0.12 | 0.6% |
| 0.24 | 1.6% |
| 0.48 | 3.1% |
| 0.96 | 5.0% |
| 1.9 | 8.5% |
| 3.9 | 16.2% |
| 7.7 | 29.2% |
| 15 | 46.5% |
| 31 | 68.8% |
| 62 | 92.3% |

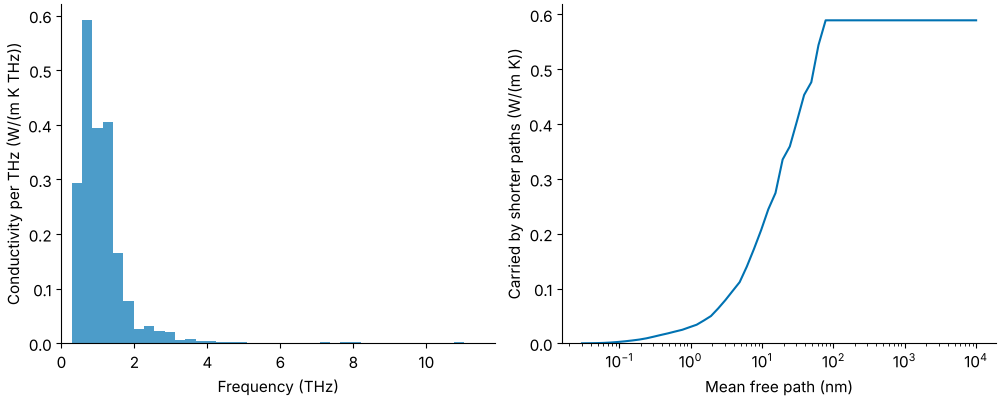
Which phonons of ordering F2-13 carry the particle part of the conductivity at 300 K, by frequency (left) and accumulated over mean free path (right). Half of it comes from under 0.9 THz, and half from paths shorter than 18 nm.

Walls a distance L apart add a rate of about v/L to each mode. This is the mean conductivity with them, taking the terms between branches as unchanged, beside that of an isotopically pure crystal.

| T (K) | Large crystal | L = 10 nm | L = 30 nm | L = 100 nm | L = 1,000 nm | No isotopes |
| --- | --- | --- | --- | --- | --- | --- |
| 100 | 2.32 | 0.698 | 1.05 | 1.53 | 2.16 | 2.33 |
| 300 | 0.941 | 0.604 | 0.726 | 0.840 | 0.927 | 0.942 |
| 600 | 0.660 | 0.533 | 0.590 | 0.631 | 0.656 | 0.660 |

#### Convergence

At 300 K, as means over directions in W/(m K):

| Run | Wave vectors | Range of the constants (Å) | As particles | Between branches | Total |
| --- | --- | --- | --- | --- | --- |
| Main | 96 | 5.90 | 0.589 | 0.351 | 0.941 |
| Coarser mesh | 36 | 5.90 | 0.564 | 0.358 | 0.922 |
| Coarser mesh and shorter range | 36 | 4.85 | 0.685 | 0.366 | 1.051 |

The runs' differences give an error bar on the mean at 300 K. Where the finer mesh gives more, what a mesh misses is taken to go as its spacing.

| Source | Arithmetic | Change (W/(m K)) |
| --- | --- | --- |
| Mesh, carried on to an endless one | (0.941 − 0.922)/(∛(96/36) − 1) | 0.049 |
| Range of the constants | 1.051 − 0.922 | 0.129 |

The root of the sum of their squares is 0.138 W/(m K).

A finite mesh misses the longest sound waves, and relaxation times treat collisions that keep the crystal momentum as if they resisted the flow. Both tend to make the value too low, and leaving out four-phonon scattering and defects makes it too high.

### Ordering F2-1

The structure (22 atoms in the primitive cell) is at rest in the potential, and its harmonic constants come from a supercell of 1782 atoms.

#### How anharmonic it is

Six supercells were drawn at each temperature from the harmonic phonons' own distribution of displacements, with zero-point motion and without modes under 0.3 THz. The measure is the rms of the force that the harmonic constants miss, over the rms of the whole force. The test's supercell is smaller than the phonons', and has harmonic constants of its own. Perturbation theory is taken here to be rough where that passes 0.4.

| T (K) | All atoms | Cl | V | Mn | Fe |
| --- | --- | --- | --- | --- | --- |
| 100 | 0.220 | 0.206 | 0.236 | 0.248 | 0.238 |
| 300 | 0.299 | 0.287 | 0.276 | 0.383 | 0.320 |
| 600 | 0.373 | 0.355 | 0.350 | 0.434 | 0.428 |

#### Third-order force constants

Each atom of the primitive cell was moved by ±0.03 Å along each axis, together with each atom within 6.25 Å of it, in a supercell of 110 atoms. That took 42,192 supercells. From the force F on a third atom, Φ = −[F(+,+) − F(+,−) − F(−,+) + F(−,−)]/(4h²), where h is the step. The constants were kept for the 34,444 ordered sets of three atoms, the first in the primitive cell, that all lie within that range of one another. They should not depend on the order of the three, and averaging over the orders changed them by 1.33%. They should also sum to zero over any one atom, since moving the whole crystal costs nothing. The cut-off breaks that rule slightly, and restoring it changed them by 1.26%.

#### Widths

A mode decays into two others, or merges with one, at a rate given by the golden rule, and its width is that rate over 2π. The sum runs over a mesh of 288 wave vectors, of which 146 are distinct, with tetrahedra for the conservation of energy. Natural isotopes add a width that doesn't depend on temperature. Widths here are full widths in THz, and a lifetime is τ = 1/(2π × width). These are the optical modes at Γ. The rule fails for a mode that is wider than its frequency, and overstates the isotopes' width in a flat branch. No separate long-range electric term is added to the phonons, so the splitting of longitudinal from transverse optical modes is missing at Γ and rough near it.

| Mode | THz | Width at 100 K | 300 K | 600 K | From isotopes | Lifetime at 300 K (ps) |
| --- | --- | --- | --- | --- | --- | --- |
| 4 | 1.26 | 0.0047 | 0.0186 | 0.0385 | 0.0001 | 8.52 |
| 5 | 1.48 | 0.0041 | 0.0160 | 0.0331 | 0.0002 | 9.83 |
| 6 | 1.58 | 0.0074 | 0.0291 | 0.0601 | 0.0002 | 5.43 |
| 7 | 2.01 | 0.0124 | 0.0568 | 0.1192 | 0.0003 | 2.78 |
| 8 | 2.18 | 0.0128 | 0.0549 | 0.1143 | 0.0002 | 2.89 |
| 9 | 2.59 | 0.0100 | 0.0427 | 0.0890 | 0.0017 | 3.58 |
| 10 | 2.77 | 0.0185 | 0.0740 | 0.1530 | 0.0021 | 2.09 |
| 11 | 2.81 | 0.0169 | 0.0705 | 0.1466 | 0.0033 | 2.16 |
| 12 | 2.88 | 0.0116 | 0.0457 | 0.0944 | 0.0011 | 3.40 |
| 13 | 2.91 | 0.0169 | 0.0871 | 0.1854 | 0.0009 | 1.81 |
| 14 | 3.03 | 0.0290 | 0.1176 | 0.2434 | 0.0028 | 1.32 |
| 15 | 3.11 | 0.0149 | 0.0575 | 0.1184 | 0.0162 | 2.16 |
| 16 | 3.30 | 0.0183 | 0.0805 | 0.1689 | 0.0015 | 1.94 |
| 17 | 3.37 | 0.0114 | 0.0527 | 0.1111 | 0.0057 | 2.73 |
| 18 | 3.42 | 0.0271 | 0.1188 | 0.2484 | 0.0032 | 1.30 |
| 19 | 3.58 | 0.0116 | 0.0455 | 0.0939 | 0.0022 | 3.34 |
| 20 | 3.66 | 0.0344 | 0.1693 | 0.3588 | 0.0010 | 0.935 |
| 21 | 3.71 | 0.0217 | 0.0916 | 0.1907 | 0.0017 | 1.71 |
| 22 | 4.21 | 0.0706 | 0.2636 | 0.5401 | 0.0050 | 0.593 |
| 23 | 4.30 | 0.0419 | 0.1725 | 0.3584 | 0.0053 | 0.895 |
| 24 | 4.30 | 0.0346 | 0.1262 | 0.2586 | 0.0058 | 1.21 |
| 25 | 4.48 | 0.0341 | 0.1271 | 0.2609 | 0.0054 | 1.20 |
| 26 | 4.67 | 0.0361 | 0.1306 | 0.2671 | 0.0032 | 1.19 |
| 27 | 4.71 | 0.0213 | 0.0800 | 0.1647 | 0.0064 | 1.84 |
| 28 | 4.87 | 0.0257 | 0.0957 | 0.1972 | 0.0031 | 1.61 |
| 29 | 4.95 | 0.0383 | 0.1424 | 0.2927 | 0.0020 | 1.10 |
| 30 | 5.12 | 0.0269 | 0.0988 | 0.2029 | 0.0028 | 1.57 |
| 31 | 5.17 | 0.0674 | 0.2367 | 0.4843 | 0.0054 | 0.657 |
| 32 | 5.26 | 0.0523 | 0.1829 | 0.3746 | 0.0026 | 0.858 |
| 33 | 5.44 | 0.0690 | 0.2306 | 0.4680 | 0.0000 | 0.690 |
| 34 | 5.51 | 0.0539 | 0.2060 | 0.4247 | 0.0134 | 0.725 |
| 35 | 5.67 | 0.0526 | 0.1943 | 0.3985 | 0.0206 | 0.740 |
| 36 | 5.95 | 0.0610 | 0.2313 | 0.4765 | 0.0135 | 0.650 |
| 37 | 6.03 | 0.0803 | 0.2985 | 0.6137 | 0.0114 | 0.514 |
| 38 | 6.32 | 0.0521 | 0.1680 | 0.3400 | 0.0000 | 0.947 |
| 39 | 6.54 | 0.0560 | 0.1944 | 0.3971 | 0.0184 | 0.748 |
| 40 | 6.58 | 0.0959 | 0.2704 | 0.5383 | 0.0376 | 0.517 |
| 41 | 6.58 | 0.1029 | 0.2908 | 0.5794 | 0.0269 | 0.501 |
| 42 | 6.85 | 0.0590 | 0.1840 | 0.3713 | 0.0002 | 0.864 |
| 43 | 6.87 | 0.0827 | 0.2417 | 0.4838 | 0.0130 | 0.625 |
| 44 | 7.08 | 0.0591 | 0.1808 | 0.3641 | 0.0184 | 0.799 |
| 45 | 7.13 | 0.0680 | 0.2180 | 0.4416 | 0.0167 | 0.678 |
| 46 | 7.16 | 0.0835 | 0.2353 | 0.4688 | 0.0402 | 0.578 |
| 47 | 7.26 | 0.0847 | 0.2674 | 0.5399 | 0.0310 | 0.533 |
| 48 | 7.34 | 0.0775 | 0.2123 | 0.4213 | 0.0094 | 0.718 |
| 49 | 7.55 | 0.0648 | 0.1822 | 0.3628 | 0.0025 | 0.862 |
| 50 | 7.73 | 0.0967 | 0.2774 | 0.5541 | 0.0231 | 0.530 |
| 51 | 7.85 | 0.0968 | 0.2527 | 0.4984 | 0.0079 | 0.611 |
| 52 | 7.97 | 0.0796 | 0.2065 | 0.4068 | 0.0992 | 0.521 |
| 53 | 8.33 | 0.1077 | 0.2719 | 0.5336 | 0.0209 | 0.544 |
| 54 | 8.39 | 0.0938 | 0.2334 | 0.4572 | 0.0247 | 0.617 |
| 55 | 8.63 | 0.1197 | 0.2950 | 0.5770 | 0.0317 | 0.487 |
| 56 | 8.75 | 0.0553 | 0.1416 | 0.2784 | 0.0720 | 0.745 |
| 57 | 8.81 | 0.0603 | 0.1596 | 0.3153 | 0.0169 | 0.902 |
| 58 | 8.82 | 0.2012 | 0.4855 | 0.9468 | 0.0303 | 0.309 |
| 59 | 9.00 | 0.1950 | 0.4682 | 0.9126 | 0.0080 | 0.334 |
| 60 | 9.40 | 0.2288 | 0.5384 | 1.0463 | 0.0939 | 0.252 |
| 61 | 9.97 | 0.1057 | 0.2446 | 0.4739 | 0.0312 | 0.577 |
| 62 | 10.01 | 0.1792 | 0.4087 | 0.7906 | 0.0286 | 0.364 |
| 63 | 10.12 | 0.1661 | 0.3813 | 0.7381 | 0.0060 | 0.411 |
| 64 | 10.37 | 0.1764 | 0.3955 | 0.7630 | 0.0171 | 0.386 |
| 65 | 10.53 | 0.1201 | 0.2683 | 0.5172 | 0.0113 | 0.569 |
| 66 | 10.83 | 0.0995 | 0.2222 | 0.4282 | 0.0345 | 0.620 |

Over the whole mesh at 300 K, with the branches numbered by frequency and the means weighted by heat capacity:

| Branch | Mean THz | Heat capacity (kJ/(m³ K)) | Mean speed (km/s) | Mean width (THz) | Particle conductivity (mW/(m K)) |
| --- | --- | --- | --- | --- | --- |
| 1 | 1.04 | 27.2 | 1.529 | 0.0136 | 425.1 |
| 2 | 1.21 | 27.2 | 1.538 | 0.0164 | 512.9 |
| 3 | 1.41 | 27.2 | 1.332 | 0.0193 | 385.5 |
| 4 | 1.56 | 27.3 | 1.393 | 0.0235 | 221.5 |
| 5 | 1.72 | 27.2 | 0.990 | 0.0292 | 114.8 |
| 6 | 1.92 | 27.2 | 0.972 | 0.0340 | 57.6 |
| 7 | 2.14 | 27.1 | 0.868 | 0.0467 | 62.6 |
| 8 | 2.25 | 27.1 | 0.677 | 0.0489 | 23.2 |
| 9 | 2.47 | 27.0 | 0.916 | 0.0576 | 49.4 |
| 10 | 2.57 | 27.0 | 0.668 | 0.0599 | 16.1 |
| 11 | 2.72 | 27.0 | 0.574 | 0.0805 | 8.7 |
| 12 | 2.81 | 26.9 | 0.445 | 0.0847 | 4.7 |
| 13 | 2.90 | 26.9 | 0.706 | 0.0907 | 16.7 |
| 14 | 3.01 | 26.9 | 0.575 | 0.0894 | 10.5 |
| 15 | 3.12 | 26.8 | 0.344 | 0.0740 | 3.4 |
| 16 | 3.25 | 26.8 | 0.404 | 0.0710 | 4.8 |
| 17 | 3.39 | 26.7 | 0.349 | 0.0817 | 2.9 |
| 18 | 3.46 | 26.7 | 0.457 | 0.0966 | 4.1 |
| 19 | 3.58 | 26.7 | 0.461 | 0.1008 | 4.1 |
| 20 | 3.74 | 26.6 | 0.544 | 0.0955 | 6.4 |
| 21 | 3.87 | 26.5 | 0.691 | 0.0932 | 9.3 |
| 22 | 4.03 | 26.5 | 0.664 | 0.1072 | 7.9 |
| 23 | 4.20 | 26.4 | 0.483 | 0.1339 | 3.7 |
| 24 | 4.27 | 26.4 | 0.546 | 0.1398 | 4.4 |
| 25 | 4.45 | 26.3 | 0.459 | 0.1291 | 3.2 |
| 26 | 4.55 | 26.2 | 0.505 | 0.1244 | 3.6 |
| 27 | 4.69 | 26.1 | 0.438 | 0.1395 | 2.6 |
| 28 | 4.81 | 26.1 | 0.428 | 0.1656 | 2.5 |
| 29 | 4.98 | 26.0 | 0.372 | 0.1520 | 1.7 |
| 30 | 5.06 | 25.9 | 0.244 | 0.1788 | 0.6 |
| 31 | 5.13 | 25.9 | 0.287 | 0.1486 | 1.0 |
| 32 | 5.20 | 25.9 | 0.298 | 0.1453 | 1.0 |
| 33 | 5.54 | 25.7 | 0.218 | 0.2739 | 0.3 |
| 34 | 5.60 | 25.6 | 0.231 | 0.2603 | 0.3 |
| 35 | 5.72 | 25.6 | 0.271 | 0.2327 | 0.5 |
| 36 | 5.92 | 25.4 | 0.351 | 0.3449 | 0.6 |
| 37 | 6.13 | 25.3 | 0.390 | 0.2604 | 1.1 |
| 38 | 6.43 | 25.1 | 0.325 | 0.2605 | 0.7 |
| 39 | 6.51 | 25.1 | 0.271 | 0.2549 | 0.5 |
| 40 | 6.60 | 25.0 | 0.301 | 0.2571 | 0.7 |
| 41 | 6.70 | 24.9 | 0.339 | 0.2514 | 1.0 |
| 42 | 6.83 | 24.8 | 0.163 | 0.3139 | 0.2 |
| 43 | 6.91 | 24.8 | 0.252 | 0.2441 | 0.5 |
| 44 | 7.08 | 24.6 | 0.307 | 0.2086 | 0.7 |
| 45 | 7.17 | 24.6 | 0.257 | 0.2367 | 0.5 |
| 46 | 7.24 | 24.5 | 0.315 | 0.2690 | 0.6 |
| 47 | 7.34 | 24.5 | 0.294 | 0.2584 | 0.5 |
| 48 | 7.44 | 24.4 | 0.341 | 0.2311 | 0.9 |
| 49 | 7.66 | 24.2 | 0.537 | 0.2727 | 1.6 |
| 50 | 7.78 | 24.1 | 0.436 | 0.2974 | 1.1 |
| 51 | 7.92 | 24.0 | 0.431 | 0.2927 | 1.7 |
| 52 | 8.07 | 23.9 | 0.577 | 0.2896 | 2.3 |
| 53 | 8.31 | 23.7 | 0.354 | 0.2976 | 0.7 |
| 54 | 8.44 | 23.6 | 0.308 | 0.3014 | 0.5 |
| 55 | 8.57 | 23.5 | 0.210 | 0.2964 | 0.2 |
| 56 | 8.66 | 23.4 | 0.251 | 0.2523 | 0.4 |
| 57 | 8.73 | 23.4 | 0.179 | 0.2706 | 0.2 |
| 58 | 8.78 | 23.3 | 0.220 | 0.3016 | 0.2 |
| 59 | 9.18 | 23.0 | 0.534 | 0.5822 | 0.8 |
| 60 | 9.41 | 22.8 | 0.185 | 0.5985 | 0.1 |
| 61 | 9.95 | 22.3 | 0.288 | 0.3200 | 0.4 |
| 62 | 10.06 | 22.2 | 0.414 | 0.3505 | 0.7 |
| 63 | 10.31 | 21.9 | 0.398 | 0.4347 | 0.6 |
| 64 | 10.45 | 21.8 | 0.470 | 0.3329 | 1.0 |
| 65 | 10.65 | 21.6 | 0.629 | 0.3953 | 1.5 |
| 66 | 10.89 | 21.4 | 0.562 | 0.3012 | 1.8 |

The heat capacity comes to 1.67 MJ/(m³ K), and the last column to 2.00 W/(m K). The mean mode moves at 0.51 km/s and has a width of 0.19 THz, against a mean spacing between branches of 11.25/66 = 0.17 THz. Weighted by the particle conductivity, the median speed is 2.14 km/s, the median lifetime 15 ps and the median mean free path 33 nm.

#### The conductivity

Conductivities are in W/(m K). x, y and z are the Cartesian axes in which the conventional cell's unit vectors are a = (1.000, 0.000, 0.000), b = (−0.282, 0.960, 0.000), c = (−0.172, −0.055, 0.984).

| T (K) | xx | yy | zz | yz | xz | xy | Mean as particles | Mean between branches | Mean in total | Width ÷ frequency, capped at 100%, mean by heat capacity |
| --- | --- | --- | --- | --- | --- | --- | --- | --- | --- | --- |
| 50 | 29.143 | 13.308 | 19.519 | −8.964 | −0.384 | −0.202 | 20.638 | 0.019 | 20.656 | 0.2% |
| 100 | 10.126 | 4.993 | 7.128 | −3.135 | −0.159 | −0.038 | 7.333 | 0.083 | 7.416 | 0.8% |
| 150 | 6.061 | 3.068 | 4.347 | −1.876 | −0.095 | −0.022 | 4.355 | 0.137 | 4.492 | 1.4% |
| 200 | 4.414 | 2.254 | 3.198 | −1.367 | −0.069 | −0.017 | 3.114 | 0.175 | 3.289 | 1.9% |
| 300 | 2.970 | 1.522 | 2.179 | −0.922 | −0.046 | −0.013 | 2.002 | 0.222 | 2.224 | 3.0% |
| 400 | 2.307 | 1.182 | 1.709 | −0.718 | −0.036 | −0.011 | 1.482 | 0.251 | 1.733 | 4.0% |
| 500 | 1.924 | 0.986 | 1.439 | −0.600 | −0.030 | −0.010 | 1.179 | 0.271 | 1.449 | 5.1% |
| 600 | 1.674 | 0.859 | 1.262 | −0.522 | −0.026 | −0.009 | 0.979 | 0.286 | 1.265 | 6.1% |
| 750 | 1.427 | 0.736 | 1.089 | −0.445 | −0.022 | −0.009 | 0.781 | 0.302 | 1.084 | 7.6% |
| 900 | 1.264 | 0.656 | 0.976 | −0.392 | −0.020 | −0.008 | 0.650 | 0.315 | 0.965 | 9.2% |

At 300 K the principal values are 0.871, 2.82 and 2.98, and the terms between branches give 10% of the mean. From 300 to 600 K the mean goes as T to the power −0.81, where particles with a classical heat capacity would give −1. The value at 50 K hangs on few modes, and is the least sure.

With the heat capacity C, the mean conductivity gives the diffusivity κ/C, which sets how fast a change of temperature spreads, and the effusivity √(κC), which sets how much heat a surface takes up.

| T (K) | κ (W/(m K)) | C (MJ/(m³ K)) | Diffusivity (mm²/s) | Effusivity (W √s/(m² K)) |
| --- | --- | --- | --- | --- |
| 100 | 7.42 | 1.03 | 7.18 | 2770 |
| 300 | 2.22 | 1.67 | 1.33 | 1930 |
| 600 | 1.26 | 1.77 | 0.714 | 1500 |

#### Which phonons carry it

| Frequency (THz) | Particle conductivity at 300 K (mW/(m K)) |
| --- | --- |
| 0.00 to 0.56 | 256.0 |
| 0.56 to 1.13 | 803.8 |
| 1.13 to 1.69 | 541.9 |
| 1.69 to 2.25 | 178.4 |
| 2.25 to 2.82 | 99.7 |
| 2.82 to 3.38 | 38.7 |
| 3.38 to 3.95 | 27.0 |
| 3.95 to 4.51 | 18.5 |
| 4.51 to 5.07 | 10.1 |
| 5.07 to 5.64 | 2.8 |
| 5.64 to 6.20 | 2.1 |
| 6.20 to 6.76 | 3.0 |
| 6.76 to 7.33 | 2.7 |
| 7.33 to 7.89 | 4.6 |
| 7.89 to 8.46 | 4.4 |
| 8.46 to 9.02 | 1.3 |
| 9.02 to 9.58 | 0.7 |
| 9.58 to 10.15 | 1.0 |
| 10.15 to 10.71 | 2.9 |
| 10.71 to 11.27 | 2.1 |

| Mean free path up to (nm) | Share of the particle conductivity |
| --- | --- |
| 0.24 | 0.4% |
| 0.48 | 1.2% |
| 0.96 | 2.6% |
| 1.9 | 5.3% |
| 3.9 | 8.4% |
| 7.7 | 14.1% |
| 15 | 26.2% |
| 31 | 48.3% |
| 62 | 71.3% |
| 124 | 86.7% |

Walls a distance L apart add a rate of about v/L to each mode. This is the mean conductivity with them, taking the terms between branches as unchanged, beside that of an isotopically pure crystal.

| T (K) | Large crystal | L = 10 nm | L = 30 nm | L = 100 nm | L = 1,000 nm | No isotopes |
| --- | --- | --- | --- | --- | --- | --- |
| 100 | 7.42 | 1.01 | 1.94 | 3.48 | 6.33 | 7.57 |
| 300 | 2.22 | 0.829 | 1.22 | 1.67 | 2.13 | 2.24 |
| 600 | 1.26 | 0.707 | 0.911 | 1.10 | 1.24 | 1.27 |

#### Convergence

At 300 K, as means over directions in W/(m K):

| Run | Wave vectors | Range of the constants (Å) | As particles | Between branches | Total |
| --- | --- | --- | --- | --- | --- |
| Main | 288 | 6.25 | 2.002 | 0.222 | 2.224 |
| Coarser mesh | 126 | 6.25 | 1.906 | 0.249 | 2.155 |
| Coarser mesh and shorter range | 126 | 5.13 | 1.520 | 0.251 | 1.772 |

The runs' differences give an error bar on the mean at 300 K. Where the finer mesh gives more, what a mesh misses is taken to go as its spacing.

| Source | Arithmetic | Change (W/(m K)) |
| --- | --- | --- |
| Mesh, carried on to an endless one | (2.224 − 2.155)/(∛(288/126) − 1) | 0.217 |
| Range of the constants | 1.772 − 2.155 | −0.383 |

The root of the sum of their squares is 0.440 W/(m K).

A finite mesh misses the longest sound waves, and relaxation times treat collisions that keep the crystal momentum as if they resisted the flow. Both tend to make the value too low, and leaving out four-phonon scattering and defects makes it too high.

### The polymorph's values

| T (K) | Mean over directions (W/(m K)) | Share from coherence between branches | Spread among orderings |
| --- | --- | --- | --- |
| 100 | 4.83 | 3% | 2.5 |
| 200 | 2.25 | 11% | 1.0 |
| 300 | 1.57 | 18% | 0.64 |
| 600 | 0.958 | 34% | 0.30 |
| 900 | 0.763 | 45% | 0.20 |

At 300 K the mean is 1.6 ± 0.3 W/(m K). That bar is the mean's alone, and covers the mesh and the range of the third-order constants, but those constants weren't tested against DFT for ordering F2-13 or ordering F2-1. It doesn't cover the harmonic supercell's size, four-phonon scattering, the shift of frequencies with temperature or defects, which may matter more.

At 300 K ordering F2-13 conducts 0.834, 0.974 and 1.00 W/(m K) along its conventional axes a, b and c. Half of its particle part comes from mean free paths under 18 nm, and grains of 30 nm would bring the average over the orderings down to 0.971 W/(m K).

The error bar is the weighted mean of the orderings' own, which are 0.138 for ordering F2-13 and 0.440 for ordering F2-1. The formula for the coherence counts beating within one layer, chain or molecular unit as flow, even where no force joins that unit to the next. So it can overstate the conductivity across weak bonds, and with it the mean, which the bar doesn't cover. The cell of ordering F2-13 nearly repeats one of 22 atoms. In such a cell this method tends to give too low a conductivity and too high a share from coherence, which the bar doesn't cover. In ordering F2-1 a shorter range for the third-order constants changes the value by −18%, so it isn't converged in that range. The potential has no spins, so magnetic order, its heat capacity and its coupling to the lattice are left out. In ordering F2-13 44% of the rms force at 600 K isn't harmonic, so its values at that temperature and above are rough. For Mn in ordering F2-1 43% of the rms force isn't harmonic at 600 K, so that element's motion is rough from there. No separate long-range electric term is added to the phonons, so the splitting of longitudinal from transverse optical modes is missing at Γ and rough near it. The values are for a perfect crystal, and assume that the phase survives at each temperature.



## Inelastic neutron scattering of polymorph F2

The phonons here are calculated in the learned interatomic potential that was used for the structure search.

A neutron that creates a phonon loses that phonon's energy, so the scattering at each momentum transfer Q maps the spectrum. For one mode of angular frequency ω and eigenvector e, the strength is |Σ b·exp(−Q·U·Q/2)·(Q·e)/√m|²·(n + 1)·ħ/(2ω). Σ runs over the primitive cell's N atoms, b is the natural element's coherent scattering length in pymatgen's table, U the atom's mean square displacement, m its mass and n the mode's occupation. The dynamical matrix is taken at Q with the atoms' positions in its phases, so e already holds the phase factor through which the atoms interfere. S(Q, E) is the sum of the strengths in an energy bin, averaged over the directions of Q, and divided by N and by the bin's width. Modes under 0.1 THz are left out.

Polymorph F2 is an ensemble of orderings. This covers ordering F2-13 (P1, 44 atoms) and ordering F2-1 (P-1, 22 atoms), which stand for 51% and 49% of its weight at 300 K, each for itself and for any uncalculated orderings that are assigned to it.

### Ordering F2-13

The phonons are the learned potential's, from a supercell of 1716 atoms. In each of 40 shells of Q, 0.25 1/Å thick, 100 vectors were drawn at random. The table gives S(Q, E) in thousandths of fm² per meV and atom, averaged over ranges of Q in 1/Å. Empty rows are skipped. Below the optical modes the scattering comes from few of the vectors, and is the least sure. Warming fills the low modes, but its thermal factor also weakens every one-phonon line, so the warm spectrum can lie under the cold one at high energies.

| Energy (meV) | 20 K, Q 0 to 2 | 20 K, Q 2 to 4 | 20 K, Q 4 to 6 | 20 K, Q 6 to 8 | 20 K, Q 8 to 10 | 300 K, Q 2 to 10 |
| --- | --- | --- | --- | --- | --- | --- |
| 0.0 to 1.2 | 0.6 | 44.0 | 136.1 | 32.9 | 95.7 | 502.7 |
| 1.2 to 2.4 | 1.9 | 46.4 | 110.7 | 215.0 | 179.5 | 637.9 |
| 2.4 to 3.6 | 3.2 | 38.8 | 106.4 | 262.2 | 406.7 | 662.7 |
| 3.6 to 4.9 | 6.1 | 87.4 | 252.0 | 365.1 | 529.5 | 883.0 |
| 4.9 to 6.1 | 9.8 | 86.6 | 316.7 | 517.2 | 604.7 | 897.0 |
| 6.1 to 7.3 | 13.6 | 125.8 | 345.9 | 608.0 | 925.2 | 961.1 |
| 7.3 to 8.5 | 11.6 | 87.2 | 266.4 | 397.8 | 653.0 | 593.4 |
| 8.5 to 9.7 | 9.3 | 79.7 | 220.7 | 393.3 | 572.3 | 478.9 |
| 9.7 to 10.9 | 10.5 | 75.9 | 237.3 | 360.5 | 561.8 | 409.8 |
| 10.9 to 12.2 | 14.0 | 101.5 | 248.2 | 470.4 | 677.4 | 438.9 |
| 12.2 to 13.4 | 14.3 | 121.5 | 289.6 | 493.6 | 763.5 | 464.0 |
| 13.4 to 14.6 | 11.9 | 88.9 | 216.1 | 373.2 | 618.3 | 333.3 |
| 14.6 to 15.8 | 9.2 | 71.3 | 174.9 | 311.1 | 459.6 | 246.7 |
| 15.8 to 17.0 | 7.1 | 48.9 | 129.9 | 229.0 | 324.7 | 170.1 |
| 17.0 to 18.2 | 9.7 | 69.9 | 175.9 | 302.4 | 460.3 | 228.6 |
| 18.2 to 19.4 | 8.8 | 60.6 | 150.6 | 265.3 | 390.4 | 192.9 |
| 19.4 to 20.7 | 7.5 | 62.7 | 141.1 | 273.4 | 411.8 | 190.3 |
| 20.7 to 21.9 | 8.9 | 76.9 | 175.1 | 317.3 | 477.6 | 218.6 |
| 21.9 to 23.1 | 6.0 | 44.5 | 110.8 | 213.2 | 274.9 | 135.3 |
| 23.1 to 24.3 | 3.8 | 31.3 | 75.0 | 143.5 | 203.6 | 92.3 |
| 24.3 to 25.5 | 6.0 | 45.0 | 114.3 | 205.9 | 312.0 | 133.4 |
| 25.5 to 26.7 | 4.0 | 30.3 | 82.5 | 139.1 | 228.4 | 91.3 |
| 26.7 to 27.9 | 6.6 | 47.3 | 119.2 | 202.3 | 315.5 | 127.6 |
| 27.9 to 29.2 | 6.4 | 46.8 | 120.2 | 223.0 | 325.7 | 130.0 |
| 29.2 to 30.4 | 6.7 | 45.5 | 112.7 | 213.8 | 295.9 | 118.0 |
| 30.4 to 31.6 | 6.8 | 38.7 | 102.3 | 184.7 | 263.1 | 100.9 |
| 31.6 to 32.8 | 5.4 | 33.1 | 82.0 | 148.2 | 223.4 | 80.6 |
| 32.8 to 34.0 | 3.1 | 19.7 | 47.0 | 90.4 | 125.8 | 45.8 |
| 34.0 to 35.2 | 6.4 | 33.8 | 88.1 | 160.1 | 236.8 | 83.9 |
| 35.2 to 36.5 | 9.4 | 48.1 | 109.3 | 213.3 | 298.6 | 108.1 |
| 36.5 to 37.7 | 3.7 | 18.7 | 46.1 | 89.8 | 121.9 | 44.2 |
| 37.7 to 38.9 | 2.8 | 12.2 | 33.9 | 61.6 | 92.1 | 30.5 |
| 38.9 to 40.1 | 3.9 | 14.2 | 42.8 | 75.3 | 104.3 | 36.6 |
| 40.1 to 41.3 | 1.6 | 8.0 | 23.2 | 41.6 | 59.0 | 20.0 |
| 41.3 to 42.5 | 1.7 | 8.5 | 24.7 | 41.3 | 62.6 | 20.5 |
| 42.5 to 43.7 | 1.8 | 9.8 | 26.8 | 47.3 | 65.4 | 22.3 |
| 43.7 to 45.0 | 0.9 | 5.3 | 16.6 | 27.5 | 38.3 | 12.9 |
| 45.0 to 46.2 | 0.3 | 2.2 | 6.8 | 10.3 | 13.6 | 4.8 |
| 46.2 to 47.4 | 0.1 | 0.3 | 0.5 | 1.6 | 2.6 | 0.7 |

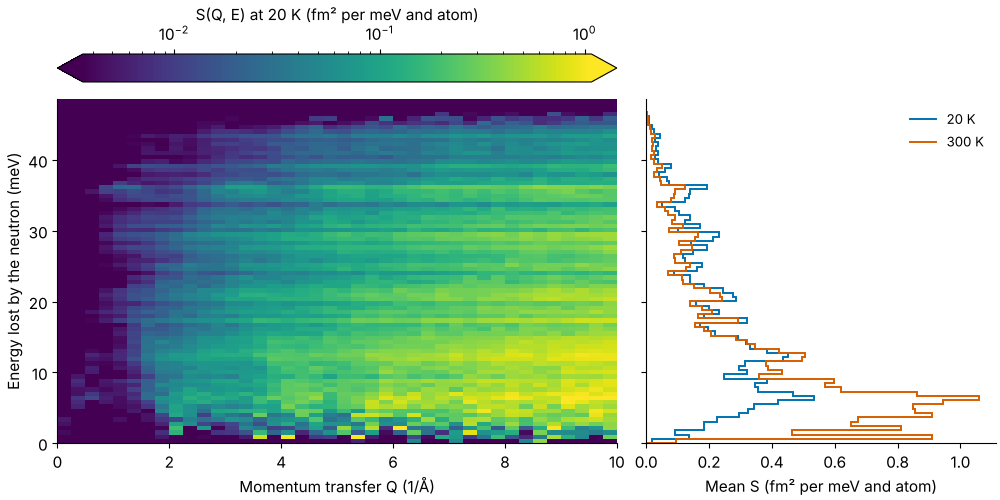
The coherent one-phonon scattering by a powder of ordering F2-13 at 20 K (left, on a logarithmic scale), and its mean over Q from 2 to 10 1/Å at two temperatures (right). The speckle comes from sampling 100 vectors in each shell of Q.

These are the peaks of the mean spectrum at 20 K. A peak is a bin, 0.61 meV wide, that stands over three combined standard errors above the dip between it and any higher one. The search starts after the first bin that lies wholly above 0.1 THz, and at most the ten highest are listed.

| Energy (meV) | THz | S (fm² per meV and atom) | Standard error of S over ten batches of directions |
| --- | --- | --- | --- |
| 6.4 | 1.54 | 0.5354 | ±0.0177 |
| 12.5 | 3.01 | 0.4506 | ±0.0072 |
| 17.3 | 4.19 | 0.3214 | ±0.0063 |
| 18.5 | 4.48 | 0.2329 | ±0.0043 |
| 20.4 | 4.92 | 0.2859 | ±0.0068 |
| 25.2 | 6.10 | 0.1778 | ±0.0035 |
| 27.6 | 6.68 | 0.1948 | ±0.0036 |
| 29.5 | 7.12 | 0.2326 | ±0.0041 |
| 30.7 | 7.42 | 0.1715 | ±0.0026 |
| 36.1 | 8.74 | 0.1937 | ±0.0031 |

### Ordering F2-1

The phonons are the learned potential's, from a supercell of 1782 atoms. In each of 40 shells of Q, 0.25 1/Å thick, 100 vectors were drawn at random. The table gives S(Q, E) in thousandths of fm² per meV and atom, averaged over ranges of Q in 1/Å. Empty rows are skipped. Below the optical modes the scattering comes from few of the vectors, and is the least sure. Warming fills the low modes, but its thermal factor also weakens every one-phonon line, so the warm spectrum can lie under the cold one at high energies.

| Energy (meV) | 20 K, Q 0 to 2 | 20 K, Q 2 to 4 | 20 K, Q 4 to 6 | 20 K, Q 6 to 8 | 20 K, Q 8 to 10 | 300 K, Q 2 to 10 |
| --- | --- | --- | --- | --- | --- | --- |
| 0.0 to 1.2 | 0.2 | 2.8 | 36.3 | 32.7 | 198.4 | 329.0 |
| 1.2 to 2.4 | 1.7 | 48.5 | 110.5 | 111.2 | 245.4 | 590.2 |
| 2.4 to 3.6 | 2.5 | 51.0 | 187.5 | 253.7 | 463.3 | 812.0 |
| 3.6 to 4.8 | 3.8 | 71.1 | 208.7 | 343.8 | 692.7 | 881.2 |
| 4.8 to 6.0 | 7.2 | 103.2 | 306.6 | 509.1 | 733.4 | 967.7 |
| 6.0 to 7.3 | 13.6 | 134.3 | 360.2 | 560.7 | 850.4 | 961.1 |
| 7.3 to 8.5 | 11.6 | 84.5 | 226.8 | 399.7 | 554.4 | 555.2 |
| 8.5 to 9.7 | 6.9 | 75.3 | 198.6 | 332.2 | 523.2 | 444.2 |
| 9.7 to 10.9 | 12.0 | 98.6 | 235.6 | 466.6 | 622.5 | 478.3 |
| 10.9 to 12.1 | 14.3 | 121.4 | 314.5 | 538.0 | 771.6 | 535.1 |
| 12.1 to 13.3 | 12.4 | 96.9 | 259.5 | 436.3 | 679.7 | 412.4 |
| 13.3 to 14.5 | 11.8 | 95.1 | 225.8 | 414.6 | 653.6 | 360.7 |
| 14.5 to 15.7 | 10.1 | 66.2 | 154.6 | 276.9 | 435.6 | 232.9 |
| 15.7 to 16.9 | 6.3 | 49.0 | 118.5 | 212.7 | 292.9 | 160.7 |
| 16.9 to 18.1 | 10.3 | 76.5 | 187.7 | 303.4 | 462.9 | 240.7 |
| 18.1 to 19.3 | 8.3 | 57.5 | 153.8 | 279.3 | 408.2 | 198.3 |
| 19.3 to 20.6 | 6.6 | 46.7 | 107.5 | 207.4 | 324.4 | 150.0 |
| 20.6 to 21.8 | 10.3 | 84.8 | 205.6 | 364.0 | 523.4 | 253.4 |
| 21.8 to 23.0 | 2.5 | 26.9 | 60.6 | 118.6 | 174.1 | 80.2 |
| 23.0 to 24.2 | 7.4 | 53.6 | 135.0 | 254.4 | 352.4 | 166.0 |
| 24.2 to 25.4 | 4.4 | 32.3 | 90.7 | 162.1 | 236.0 | 105.2 |
| 25.4 to 26.6 | 3.8 | 23.6 | 64.8 | 112.4 | 149.0 | 69.1 |
| 26.6 to 27.8 | 8.4 | 61.7 | 151.6 | 273.0 | 408.0 | 173.0 |
| 27.8 to 29.0 | 7.3 | 49.1 | 128.2 | 227.0 | 331.7 | 140.2 |
| 29.0 to 30.2 | 10.5 | 59.2 | 152.3 | 292.8 | 414.7 | 165.4 |
| 30.2 to 31.4 | 5.0 | 29.7 | 84.5 | 160.2 | 201.3 | 83.2 |
| 31.4 to 32.7 | 4.8 | 30.9 | 81.4 | 134.6 | 216.8 | 78.7 |
| 32.7 to 33.9 | 4.2 | 23.9 | 60.0 | 107.7 | 167.7 | 58.1 |
| 33.9 to 35.1 | 5.2 | 25.3 | 72.4 | 134.5 | 195.5 | 70.1 |
| 35.1 to 36.3 | 11.5 | 61.2 | 138.3 | 272.7 | 374.0 | 139.3 |
| 36.3 to 37.5 | 2.7 | 11.3 | 30.4 | 49.1 | 82.4 | 28.0 |
| 37.5 to 38.7 | 2.5 | 7.5 | 23.9 | 41.7 | 57.7 | 20.7 |
| 38.7 to 39.9 | 3.1 | 11.7 | 32.4 | 60.6 | 85.4 | 30.1 |
| 39.9 to 41.1 | 0.5 | 3.5 | 9.0 | 15.5 | 20.6 | 7.7 |
| 41.1 to 42.3 | 2.2 | 12.0 | 32.2 | 59.6 | 92.3 | 29.9 |
| 42.3 to 43.5 | 2.2 | 12.3 | 32.5 | 57.2 | 87.5 | 28.6 |
| 43.5 to 44.7 | 1.3 | 7.9 | 22.8 | 38.8 | 64.9 | 19.8 |
| 44.7 to 46.0 | 0.8 | 5.0 | 13.3 | 19.3 | 31.5 | 10.2 |
| 46.0 to 47.2 | 0.1 | 0.3 | 1.5 | 2.4 | 3.5 | 1.1 |

These are the peaks of the mean spectrum at 20 K. A peak is a bin, 0.60 meV wide, that stands over three combined standard errors above the dip between it and any higher one. The search starts after the first bin that lies wholly above 0.1 THz, and at most the ten highest are listed.

| Energy (meV) | THz | S (fm² per meV and atom) | Standard error of S over ten batches of directions |
| --- | --- | --- | --- |
| 6.3 | 1.54 | 0.5250 | ±0.0329 |
| 8.8 | 2.12 | 0.3948 | ±0.0129 |
| 11.8 | 2.85 | 0.5092 | ±0.0174 |
| 13.0 | 3.14 | 0.4016 | ±0.0074 |
| 14.2 | 3.44 | 0.4538 | ±0.0096 |
| 17.2 | 4.17 | 0.3074 | ±0.0069 |
| 20.9 | 5.04 | 0.3540 | ±0.0105 |
| 23.3 | 5.63 | 0.2803 | ±0.0047 |
| 26.9 | 6.51 | 0.2896 | ±0.0037 |
| 36.0 | 8.70 | 0.2786 | ±0.0048 |

### Limits

As a test, six supercells were drawn from the harmonic phonons' own distribution of displacements, with zero-point motion. This is the rms force that the harmonic constants miss in them, as a share of the whole, at the first of 100, 300 and 600 K where it passes 40%. The test's supercell is smaller than the phonons', and has harmonic constants of its own. A large share need not shift an element's mean frequency much.

| T (K) | All atoms of ordering F2-13 | Cl | V | Mn | Fe |
| --- | --- | --- | --- | --- | --- |
| 600 | 44% | 41% | 46% | 48% | 47% |

| T (K) | All atoms of ordering F2-1 | Cl | V | Mn | Fe |
| --- | --- | --- | --- | --- | --- |
| 600 | 37% | 36% | 35% | 43% | 43% |

The bars cover the sampling alone. Incoherent scattering, absorption, scattering by several phonons and the modes' widths are left out, as is which Q and E an instrument can reach. In ordering F2-13 44% of the rms force at 600 K isn't harmonic, so its values at that temperature and above are rough. For Mn in ordering F2-1 43% of the rms force isn't harmonic at 600 K, so that element's motion is rough from there. No separate long-range electric term is added to the phonons, so the splitting of longitudinal from transverse optical modes is missing at Γ and rough near it. The potential has no spins, and magnetic scattering is left out.

## Powder patterns and thermal motion of polymorph F2

DFT here is VASP in r²SCAN+rVV10.

The phonons here are calculated in the learned interatomic potential that was used for the structure search.

A powder pattern is how a laboratory would recognise the phase. The lines' places follow from the cell by Bragg's law, λ = 2d sin θ, and their strengths from the structure factor F = Σ f·exp(−2π² g·U·g)·exp(2πi g·r), summed over the atoms. Here g is the reciprocal vector of length 1/d, r an atom's place, U its tensor of mean square displacements, and f its scattering strength. For X-rays f starts at the atomic number and falls with sin θ/λ, and for neutrons it's a fixed length, which doesn't grow with the atomic number. Both come from standard tables for neutral, natural atoms. The wavelength is set to λ = 1.5406 Å (copper Kα₁) throughout.

Polymorph F2 is an ensemble of orderings. Patterns were simulated for ordering F2-13 (P1, 44 atoms) and ordering F2-1 (P-1, 22 atoms), which stand for 51% and 49% of its weight at 300 K, each for itself and for any uncalculated orderings that are assigned to it. The drawn pattern is their sum with those weights. Each is a periodic ordering, so disorder within a crystal isn't included.

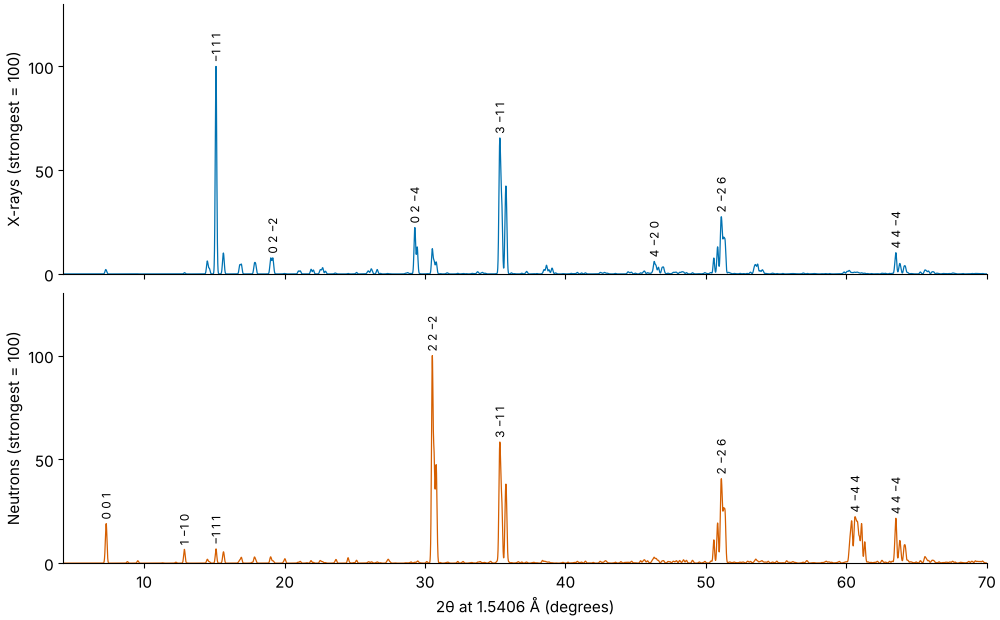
The calculated powder pattern of ordering F2-13 and ordering F2-1, added by their weights as separate crystallites, for X-rays (top) and neutrons (bottom). Lines are given a full width of 0.12°, and some strong peaks are labelled, in the conventional cell of ordering F2-13, by the reflection that adds the most at their top.

### Ordering F2-13

DFT's static cell, in P1, has a = 7.980, b = 10.655 and c = 12.720 Å, with α = 106.3°, β = 97.3° and γ = 98.3°. The thermal strain comes from the learned potential's phonons in twelve strained cells. To first order it is the elastic compliance times Σ E·γ/V, where E is a mode's energy with its zero-point part, γ its Grüneisen tensor and V the volume. At 300 K that gives 0.97%, 0.01% and 1.41% along a, b and c. The cell then has a = 8.058, b = 10.656 and c = 12.900 Å, with α = 106.3°, β = 97.6° and γ = 98.7°, which is 2.2% larger in volume. The fractional coordinates are left as DFT's.

#### Thermal motion

An atom of mass m has U = Σ E·e·e*/(m·ω²), averaged over the mesh's wave vectors and summed over the branches, where E is a mode's energy with its zero-point part and e the atom's part of its eigenvector. These come from the learned potential's harmonic phonons, on a mesh of 10×8×6. A finite mesh misses a little of the longest waves' motion. At 300 K the distinct sites have the following, in Å², with B = 8π²U for the mean.

| Element and Wyckoff letter | x | y | z | Least U | Middle | Greatest | Mean U | B |
| --- | --- | --- | --- | --- | --- | --- | --- | --- |
| Cl a | 0.4755 | 0.1205 | 0.6269 | 0.0132 | 0.0155 | 0.0262 | 0.0183 | 1.44 |
| Cl a | 0.1365 | 0.1310 | 0.7436 | 0.0132 | 0.0151 | 0.0267 | 0.0183 | 1.45 |
| Cl a | 0.0203 | 0.3783 | 0.3722 | 0.0133 | 0.0150 | 0.0265 | 0.0183 | 1.44 |
| Cl a | 0.1239 | 0.6083 | 0.2468 | 0.0142 | 0.0177 | 0.0295 | 0.0204 | 1.61 |
| Cl a | 0.1129 | 0.8872 | 0.4908 | 0.0142 | 0.0163 | 0.0277 | 0.0194 | 1.53 |
| Cl a | 0.3611 | 0.3687 | 0.2585 | 0.0132 | 0.0148 | 0.0278 | 0.0186 | 1.47 |
| Cl a | 0.4915 | 0.3590 | 0.8730 | 0.0143 | 0.0177 | 0.0284 | 0.0201 | 1.59 |
| Cl a | 0.3749 | 0.8917 | 0.7531 | 0.0141 | 0.0178 | 0.0300 | 0.0206 | 1.63 |
| Cl a | 0.7584 | 0.6341 | 0.3875 | 0.0141 | 0.0161 | 0.0264 | 0.0189 | 1.49 |
| Cl a | 0.7398 | 0.8626 | 0.6096 | 0.0140 | 0.0159 | 0.0272 | 0.0190 | 1.50 |
| Cl a | 0.1183 | 0.3748 | 0.0092 | 0.0137 | 0.0165 | 0.0178 | 0.0160 | 1.27 |
| Cl a | 0.7629 | 0.3742 | 0.1293 | 0.0140 | 0.0167 | 0.0190 | 0.0166 | 1.31 |
| Cl a | 0.0077 | 0.1408 | 0.1263 | 0.0143 | 0.0177 | 0.0288 | 0.0203 | 1.60 |
| Cl a | 0.3850 | 0.6109 | 0.5095 | 0.0145 | 0.0159 | 0.0270 | 0.0191 | 1.51 |
| Cl a | 0.3814 | 0.1255 | 0.9911 | 0.0135 | 0.0166 | 0.0179 | 0.0160 | 1.26 |
| Cl a | 0.7356 | 0.1254 | 0.8696 | 0.0138 | 0.0165 | 0.0188 | 0.0164 | 1.29 |
| Cl a | 0.9823 | 0.6222 | 0.6263 | 0.0138 | 0.0157 | 0.0263 | 0.0186 | 1.47 |
| Cl a | 0.6416 | 0.6339 | 0.7445 | 0.0138 | 0.0156 | 0.0267 | 0.0187 | 1.48 |
| Cl a | 0.5226 | 0.8797 | 0.3750 | 0.0136 | 0.0153 | 0.0272 | 0.0187 | 1.48 |
| Cl a | 0.6199 | 0.1071 | 0.2451 | 0.0145 | 0.0175 | 0.0281 | 0.0200 | 1.58 |
| Cl a | 0.6200 | 0.3858 | 0.4948 | 0.0143 | 0.0166 | 0.0276 | 0.0195 | 1.54 |
| Cl a | 0.8584 | 0.8669 | 0.2556 | 0.0137 | 0.0153 | 0.0276 | 0.0189 | 1.49 |
| Cl a | 0.9966 | 0.8607 | 0.8753 | 0.0146 | 0.0177 | 0.0280 | 0.0201 | 1.59 |
| Cl a | 0.8794 | 0.3936 | 0.7544 | 0.0145 | 0.0177 | 0.0283 | 0.0202 | 1.59 |
| Cl a | 0.2615 | 0.1393 | 0.3915 | 0.0139 | 0.0156 | 0.0263 | 0.0186 | 1.47 |
| Cl a | 0.2417 | 0.3660 | 0.6125 | 0.0138 | 0.0162 | 0.0274 | 0.0191 | 1.51 |
| Cl a | 0.6195 | 0.8741 | 0.0070 | 0.0141 | 0.0163 | 0.0178 | 0.0161 | 1.27 |
| Cl a | 0.2640 | 0.8755 | 0.1306 | 0.0143 | 0.0166 | 0.0188 | 0.0166 | 1.31 |
| Cl a | 0.5031 | 0.6404 | 0.1253 | 0.0146 | 0.0177 | 0.0278 | 0.0200 | 1.58 |
| Cl a | 0.8830 | 0.1156 | 0.5061 | 0.0144 | 0.0162 | 0.0272 | 0.0193 | 1.52 |
| Cl a | 0.8794 | 0.6258 | 0.9932 | 0.0143 | 0.0163 | 0.0177 | 0.0161 | 1.27 |
| Cl a | 0.2356 | 0.6252 | 0.8705 | 0.0144 | 0.0166 | 0.0188 | 0.0166 | 1.31 |
| V a | 0.0650 | 0.3740 | 0.1941 | 0.0105 | 0.0131 | 0.0176 | 0.0137 | 1.08 |
| V a | 0.4328 | 0.1262 | 0.8059 | 0.0105 | 0.0129 | 0.0173 | 0.0136 | 1.07 |
| V a | 0.3163 | 0.3761 | 0.4373 | 0.0128 | 0.0132 | 0.0178 | 0.0146 | 1.16 |
| V a | 0.8181 | 0.8748 | 0.4420 | 0.0128 | 0.0140 | 0.0176 | 0.0148 | 1.17 |
| Mn a | 0.3050 | 0.8745 | 0.9304 | 0.0126 | 0.0157 | 0.0310 | 0.0198 | 1.56 |
| Mn a | 0.1947 | 0.6259 | 0.0698 | 0.0126 | 0.0156 | 0.0308 | 0.0197 | 1.55 |
| Mn a | 0.8010 | 0.3762 | 0.9307 | 0.0126 | 0.0156 | 0.0302 | 0.0195 | 1.54 |
| Mn a | 0.6985 | 0.1232 | 0.0684 | 0.0126 | 0.0157 | 0.0302 | 0.0195 | 1.54 |
| Fe a | 0.1779 | 0.1312 | 0.5641 | 0.0128 | 0.0146 | 0.0240 | 0.0171 | 1.35 |
| Fe a | 0.5697 | 0.8743 | 0.1957 | 0.0121 | 0.0139 | 0.0212 | 0.0158 | 1.24 |
| Fe a | 0.9292 | 0.6266 | 0.8054 | 0.0122 | 0.0141 | 0.0212 | 0.0158 | 1.25 |
| Fe a | 0.6883 | 0.6194 | 0.5573 | 0.0131 | 0.0150 | 0.0246 | 0.0176 | 1.39 |

| T (K) | Mean U of Cl | Mean U of V | Mean U of Mn | Mean U of Fe |
| --- | --- | --- | --- | --- |
| 0 | 0.0035 | 0.0023 | 0.0030 | 0.0026 |
| 100 | 0.0071 | 0.0053 | 0.0071 | 0.0061 |
| 200 | 0.0127 | 0.0097 | 0.0133 | 0.0112 |
| 300 | 0.0185 | 0.0142 | 0.0196 | 0.0166 |
| 400 | 0.0245 | 0.0188 | 0.0260 | 0.0220 |
| 600 | 0.0365 | 0.0280 | 0.0389 | 0.0328 |
| 900 | 0.0546 | 0.0419 | 0.0582 | 0.0491 |

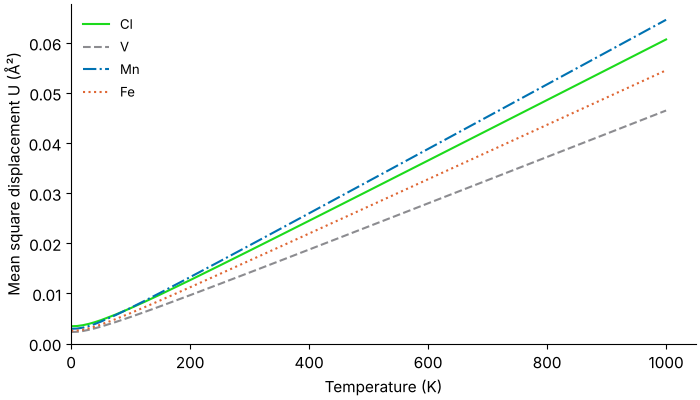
The harmonic mean square displacement along one direction in ordering F2-13, averaged over directions and over each element's atoms. What remains at 0 K is zero-point motion.

#### The strongest X-ray line, worked through

For −1 1 1, d = 5.8590 Å, so 2θ = 15.11° and sin θ/λ = 0.0853 per Å. Each element's sum is over its atoms in the calculated cell of 44, and holds their phases and thermal factors.

| Element | f (electrons) | Sum, real part | Imaginary part |
| --- | --- | --- | --- |
| Cl | 15.67 | −2.803 | −0.009 |
| V | 21.02 | −3.959 | 0.012 |
| Mn | 23.15 | −3.929 | 0.001 |
| Fe | 24.21 | −3.940 | −0.055 |

Adding f times each sum gives |F| = 313.5 electrons. The line's strength is |F|² times the number of equivalent reflections, 2, times the Lorentz and polarisation factor (1 + cos²2θ)/(sin²θ·cos θ) = 112.8. Neutrons have the same form without the factor 1 + cos²2θ.

#### Lines

From 2θ = 3.1° to 70°, 130 distinct reflections reach 1% of the strongest for X-rays or for neutrons. Reflections that overlap are listed apart.

| h k l | d (Å) | 2θ (°) | Equivalents | X-ray F (electrons) | X-ray strength (strongest = 100) | Neutron F (fm) | Neutron strength (strongest = 100) |
| --- | --- | --- | --- | --- | --- | --- | --- |
| 0 0 1 | 12.1728 | 7.26 | 2 | 26.1 | 3.1 | 28.8 | 19.4 |
| 0 1 0 | 10.0259 | 8.81 | 2 | 3.9 | 0.0 | 13.3 | 2.8 |
| 0 1 −1 | 9.2548 | 9.55 | 2 | 6.4 | 0.1 | 18.2 | 4.5 |
| 1 0 −1 | 7.2147 | 12.26 | 2 | 5.7 | 0.1 | 14.9 | 1.8 |
| 1 −1 0 | 6.8663 | 12.88 | 2 | 24.6 | 0.9 | 28.1 | 5.9 |
| 1 −1 1 | 6.1099 | 14.49 | 2 | 60.1 | 4.0 | 15.1 | 1.4 |
| 1 0 1 | 6.0958 | 14.52 | 2 | 5.8 | 0.0 | 19.3 | 2.2 |
| 0 0 2 | 6.0864 | 14.54 | 2 | 60.3 | 4.0 | 15.3 | 1.4 |
| −1 1 1 | 5.8590 | 15.11 | 2 | 313.5 | 100.0 | 47.9 | 12.5 |
| 1 1 −1 | 5.8531 | 15.12 | 2 | 5.6 | 0.0 | 19.0 | 2.0 |
| 1 1 0 | 5.6513 | 15.67 | 2 | 113.2 | 12.1 | 55.8 | 15.8 |
| 1 0 −2 | 5.2994 | 16.72 | 2 | 1.8 | 0.0 | 16.1 | 1.2 |
| 0 2 −1 | 5.2343 | 16.93 | 2 | 103.2 | 8.6 | 49.1 | 10.5 |
| 0 2 0 | 5.0130 | 17.68 | 2 | 6.3 | 0.0 | 19.3 | 1.5 |
| 1 1 −2 | 4.9651 | 17.85 | 2 | 108.8 | 8.6 | 51.3 | 10.3 |
| 1 −1 2 | 4.6695 | 18.99 | 2 | 118.0 | 8.9 | 47.5 | 7.8 |
| 1 −2 0 | 4.6623 | 19.02 | 2 | 9.9 | 0.1 | 17.8 | 1.1 |
| 0 2 −2 | 4.6274 | 19.16 | 2 | 79.4 | 3.9 | 15.2 | 0.8 |
| 1 1 1 | 4.6160 | 19.21 | 2 | 75.5 | 3.5 | 16.1 | 0.9 |
| 0 1 2 | 4.6133 | 19.22 | 2 | 6.3 | 0.0 | 19.1 | 1.2 |
| −1 1 2 | 4.4478 | 19.95 | 2 | 25.8 | 0.4 | 26.7 | 2.3 |
| 0 2 1 | 4.2039 | 21.12 | 2 | 74.0 | 2.8 | 34.2 | 3.3 |
| 0 0 3 | 4.0576 | 21.89 | 2 | 95.9 | 4.4 | 38.1 | 3.8 |
| 2 0 −1 | 3.9436 | 22.53 | 2 | 79.2 | 2.8 | 41.1 | 4.2 |
| 2 0 0 | 3.9147 | 22.70 | 2 | 65.7 | 1.9 | 18.5 | 0.8 |
| 1 1 −3 | 3.9092 | 22.73 | 2 | 66.1 | 1.9 | 18.5 | 0.8 |
| 0 2 −3 | 3.7688 | 23.59 | 2 | 41.7 | 0.7 | 27.2 | 1.7 |
| 1 1 2 | 3.6262 | 24.53 | 2 | 29.6 | 0.3 | 34.2 | 2.5 |
| 1 −3 1 | 3.4054 | 26.15 | 2 | 71.7 | 1.7 | 15.6 | 0.5 |
| 0 2 2 | 3.3928 | 26.25 | 2 | 70.6 | 1.6 | 14.9 | 0.4 |
| 2 −2 1 | 3.3473 | 26.61 | 2 | 79.0 | 2.0 | 27.4 | 1.4 |
| 1 −3 2 | 3.2400 | 27.51 | 2 | 25.7 | 0.2 | 37.0 | 2.3 |
| 0 2 −4 | 3.0486 | 29.27 | 2 | 228.0 | 13.4 | 19.8 | 0.6 |
| 2 0 2 | 3.0479 | 29.28 | 2 | 213.5 | 11.7 | 9.4 | 0.1 |
| 1 3 −1 | 3.0312 | 29.44 | 2 | 211.4 | 11.4 | 5.9 | 0.1 |
| −2 2 2 | 2.9295 | 30.49 | 2 | 164.7 | 6.4 | 267.2 | 100.0 |
| 2 2 −2 | 2.9266 | 30.52 | 2 | 157.4 | 5.8 | 265.6 | 98.6 |
| 1 −3 3 | 2.9137 | 30.66 | 2 | 161.4 | 6.1 | 266.5 | 98.5 |
| 1 1 3 | 2.9029 | 30.78 | 2 | 162.4 | 6.1 | 267.9 | 98.7 |
| 3 −1 1 | 2.5409 | 35.30 | 2 | 567.4 | 55.3 | 302.7 | 97.7 |
| 1 1 −5 | 2.5345 | 35.39 | 2 | 566.6 | 54.8 | 302.0 | 96.8 |
| 0 4 0 | 2.5065 | 35.80 | 2 | 562.4 | 52.6 | 299.2 | 93.0 |
| 0 0 5 | 2.4346 | 36.89 | 2 | 65.7 | 0.7 | 45.4 | 2.0 |
| 3 1 0 | 2.4118 | 37.25 | 2 | 80.8 | 1.0 | 32.4 | 1.0 |
| 3 −1 2 | 2.3462 | 38.33 | 2 | 17.6 | 0.0 | 41.6 | 1.6 |
| 3 1 −3 | 2.3380 | 38.47 | 2 | 160.9 | 3.7 | 16.1 | 0.2 |
| 2 −4 2 | 2.3172 | 38.83 | 2 | 141.1 | 2.8 | 29.5 | 0.8 |
| 0 2 4 | 2.3067 | 39.02 | 2 | 154.1 | 3.3 | 19.2 | 0.3 |
| 2 2 −5 | 2.2073 | 40.85 | 2 | 100.9 | 1.3 | 60.2 | 3.0 |
| 3 −3 2 | 2.1777 | 41.43 | 2 | 73.9 | 0.7 | 58.9 | 2.8 |
| 1 1 −6 | 2.1270 | 42.46 | 2 | 14.8 | 0.0 | 40.7 | 1.3 |
| 1 −5 2 | 2.1117 | 42.79 | 2 | 100.4 | 1.1 | 55.7 | 2.3 |
| 3 1 2 | 2.0759 | 43.56 | 2 | 54.0 | 0.3 | 44.5 | 1.4 |
| 2 4 −1 | 2.0253 | 44.71 | 2 | 74.8 | 0.6 | 51.4 | 1.8 |
| 1 3 −6 | 1.9981 | 45.35 | 2 | 101.5 | 1.0 | 79.9 | 4.4 |
| 4 0 −1 | 1.9906 | 45.53 | 2 | 123.3 | 1.5 | 72.8 | 3.6 |
| 1 5 −2 | 1.9636 | 46.19 | 2 | 114.5 | 1.2 | 82.3 | 4.5 |
| 4 −2 0 | 1.9597 | 46.29 | 2 | 244.5 | 5.6 | 78.5 | 4.0 |
| 2 0 −6 | 1.9536 | 46.44 | 2 | 234.8 | 5.1 | 68.9 | 3.1 |
| −3 3 3 | 1.9530 | 46.46 | 2 | 98.4 | 0.9 | 53.4 | 1.9 |
| −1 5 1 | 1.9325 | 46.98 | 2 | 247.9 | 5.6 | 80.8 | 4.2 |
| −1 1 6 | 1.9203 | 47.30 | 2 | 88.0 | 0.7 | 68.4 | 3.0 |
| 3 −1 4 | 1.9045 | 47.72 | 2 | 111.0 | 1.1 | 56.2 | 2.0 |
| 0 4 3 | 1.8892 | 48.12 | 2 | 112.7 | 1.1 | 73.9 | 3.4 |
| 4 0 1 | 1.8793 | 48.40 | 2 | 84.8 | 0.6 | 75.5 | 3.5 |
| 1 5 0 | 1.8561 | 49.04 | 2 | 114.5 | 1.1 | 88.5 | 4.7 |
| 0 2 −7 | 1.8252 | 49.93 | 2 | 118.2 | 1.1 | 71.5 | 3.0 |
| 4 0 −4 | 1.8037 | 50.56 | 2 | 440.7 | 14.9 | 276.7 | 43.4 |
| 3 −5 1 | 1.7876 | 51.05 | 2 | 434.5 | 14.2 | 275.7 | 42.4 |
| 2 −2 6 | 1.7853 | 51.12 | 2 | 441.3 | 14.6 | 280.9 | 43.9 |
| 1 5 −5 | 1.7840 | 51.16 | 2 | 439.7 | 14.5 | 273.3 | 41.5 |
| 3 3 1 | 1.7813 | 51.25 | 2 | 443.0 | 14.6 | 276.8 | 42.4 |
| 3 1 −6 | 1.7805 | 51.27 | 2 | 98.9 | 0.7 | 70.3 | 2.7 |
| −1 3 5 | 1.7804 | 51.27 | 2 | 437.0 | 14.2 | 277.9 | 42.8 |
| 0 0 7 | 1.7390 | 52.59 | 2 | 16.5 | 0.0 | 44.0 | 1.0 |
| 2 2 −7 | 1.7362 | 52.68 | 2 | 70.4 | 0.3 | 55.6 | 1.6 |
| 0 6 −1 | 1.7284 | 52.93 | 2 | 85.0 | 0.5 | 63.1 | 2.1 |
| 4 −2 3 | 1.7221 | 53.14 | 2 | 96.8 | 0.6 | 47.5 | 1.2 |
| 2 4 −6 | 1.7123 | 53.47 | 2 | 181.4 | 2.2 | 30.8 | 0.5 |
| 4 2 0 | 1.7119 | 53.48 | 2 | 190.5 | 2.5 | 40.2 | 0.8 |
| 3 −3 5 | 1.7099 | 53.55 | 2 | 196.0 | 2.6 | 52.2 | 1.4 |
| 1 −1 7 | 1.7057 | 53.69 | 2 | 177.8 | 2.1 | 33.6 | 0.6 |
| 0 6 −4 | 1.7010 | 53.85 | 2 | 203.7 | 2.8 | 54.1 | 1.5 |
| 2 −6 1 | 1.6974 | 53.98 | 2 | 99.4 | 0.7 | 64.0 | 2.1 |
| 2 4 2 | 1.6966 | 54.00 | 2 | 194.9 | 2.5 | 45.2 | 1.0 |
| 0 4 −7 | 1.6921 | 54.16 | 2 | 14.9 | 0.0 | 47.9 | 1.2 |
| 2 −6 3 | 1.6755 | 54.74 | 2 | 55.6 | 0.2 | 49.0 | 1.2 |
| 4 0 3 | 1.6486 | 55.71 | 2 | 13.3 | 0.0 | 48.3 | 1.1 |
| 4 2 −5 | 1.6165 | 56.92 | 2 | 82.7 | 0.4 | 57.3 | 1.5 |
| 4 −4 3 | 1.6095 | 57.19 | 2 | 9.0 | 0.0 | 50.4 | 1.2 |
| 2 −2 7 | 1.5829 | 58.24 | 2 | 39.1 | 0.1 | 50.6 | 1.2 |
| 3 5 −3 | 1.5393 | 60.06 | 2 | 162.0 | 1.4 | 22.5 | 0.2 |
| 3 1 5 | 1.5367 | 60.17 | 2 | 150.1 | 1.2 | 18.2 | 0.1 |
| 3 −1 6 | 1.5362 | 60.19 | 2 | 60.7 | 0.2 | 67.7 | 2.0 |
| −5 3 1 | 1.5354 | 60.22 | 2 | 87.4 | 0.4 | 225.1 | 21.8 |
| 5 1 −1 | 1.5330 | 60.33 | 2 | 78.9 | 0.3 | 223.3 | 21.3 |
| 3 3 −7 | 1.5318 | 60.38 | 2 | 76.1 | 0.3 | 221.2 | 20.9 |
| −3 1 7 | 1.5310 | 60.41 | 2 | 86.1 | 0.4 | 225.1 | 21.6 |
| 2 −4 7 | 1.5285 | 60.52 | 2 | 83.8 | 0.4 | 90.4 | 3.5 |
| 0 4 5 | 1.5280 | 60.55 | 2 | 79.0 | 0.3 | 71.5 | 2.2 |
| 4 −4 4 | 1.5275 | 60.57 | 2 | 87.4 | 0.4 | 226.0 | 21.7 |
| 0 4 −8 | 1.5243 | 60.71 | 2 | 80.9 | 0.3 | 223.7 | 21.2 |
| 4 0 4 | 1.5239 | 60.72 | 2 | 84.4 | 0.4 | 226.9 | 21.8 |
| 0 0 8 | 1.5216 | 60.83 | 2 | 86.9 | 0.4 | 227.2 | 21.8 |
| −2 6 2 | 1.5168 | 61.04 | 2 | 81.6 | 0.3 | 221.8 | 20.7 |
| 1 −7 3 | 1.5157 | 61.09 | 2 | 74.5 | 0.3 | 218.6 | 20.1 |
| 2 6 −2 | 1.5156 | 61.09 | 2 | 67.6 | 0.2 | 217.5 | 19.9 |
| 1 5 3 | 1.5112 | 61.29 | 2 | 76.7 | 0.3 | 222.0 | 20.6 |
| 2 0 7 | 1.4910 | 62.21 | 2 | 72.8 | 0.3 | 79.5 | 2.6 |
| 5 1 −4 | 1.4843 | 62.53 | 2 | 80.1 | 0.3 | 74.0 | 2.2 |
| 2 6 −5 | 1.4687 | 63.26 | 2 | 111.3 | 0.6 | 94.0 | 3.5 |
| −4 4 4 | 1.4647 | 63.46 | 2 | 356.7 | 5.9 | 254.3 | 25.7 |
| 4 4 −4 | 1.4633 | 63.53 | 2 | 365.7 | 6.1 | 250.8 | 24.9 |
| 2 −6 6 | 1.4569 | 63.84 | 2 | 359.4 | 5.9 | 253.7 | 25.3 |
| 4 4 −1 | 1.4552 | 63.92 | 2 | 130.5 | 0.8 | 103.9 | 4.2 |
| 2 2 6 | 1.4515 | 64.11 | 2 | 364.7 | 6.0 | 259.0 | 26.3 |
| 0 6 −7 | 1.4465 | 64.35 | 2 | 109.4 | 0.5 | 79.9 | 2.5 |
| −5 1 5 | 1.4284 | 65.27 | 2 | 204.6 | 1.8 | 92.7 | 3.3 |
| 3 5 −6 | 1.4224 | 65.58 | 2 | 94.8 | 0.4 | 80.5 | 2.5 |
| 3 3 4 | 1.4196 | 65.73 | 2 | 125.4 | 0.7 | 92.6 | 3.2 |
| 4 −6 0 | 1.4171 | 65.85 | 2 | 210.3 | 1.9 | 102.8 | 4.0 |
| −2 4 6 | 1.4124 | 66.10 | 2 | 203.7 | 1.7 | 94.7 | 3.4 |
| 3 −7 2 | 1.4030 | 66.60 | 2 | 69.5 | 0.2 | 70.0 | 1.8 |
| 4 −6 3 | 1.3942 | 67.08 | 2 | 87.4 | 0.3 | 52.8 | 1.0 |
| 1 −7 6 | 1.3820 | 67.75 | 2 | 102.3 | 0.4 | 74.3 | 2.0 |
| 2 6 1 | 1.3755 | 68.12 | 2 | 17.6 | 0.0 | 54.8 | 1.1 |
| 5 1 −6 | 1.3604 | 68.98 | 2 | 92.9 | 0.3 | 76.6 | 2.1 |
| 4 4 1 | 1.3568 | 69.19 | 2 | 90.5 | 0.3 | 98.4 | 3.4 |
| 1 7 −6 | 1.3508 | 69.54 | 2 | 84.9 | 0.3 | 85.6 | 2.6 |
| 2 6 −7 | 1.3485 | 69.67 | 2 | 79.2 | 0.2 | 78.0 | 2.1 |

### Ordering F2-1

DFT's static cell, in P-1, has a = 6.169, b = 7.125 and c = 12.182 Å, with α = 90.3°, β = 99.9° and γ = 106.5°. The thermal strain comes from the learned potential's phonons in twelve strained cells. To first order it is the elastic compliance times Σ E·γ/V, where E is a mode's energy with its zero-point part, γ its Grüneisen tensor and V the volume. At 300 K that gives 0.52%, 0.80% and 0.75% along a, b and c. The cell then has a = 6.201, b = 7.182 and c = 12.273 Å, with α = 90.0°, β = 99.7° and γ = 106.5°, which is 2.2% larger in volume. The fractional coordinates are left as DFT's.

#### Thermal motion

An atom of mass m has U = Σ E·e·e*/(m·ω²), averaged over the mesh's wave vectors and summed over the branches, where E is a mode's energy with its zero-point part and e the atom's part of its eigenvector. These come from the learned potential's harmonic phonons, on a mesh of 12×10×6. A finite mesh misses a little of the longest waves' motion. At 300 K the distinct sites have the following, in Å², with B = 8π²U for the mean.

| Element and Wyckoff letter | x | y | z | Least U | Middle | Greatest | Mean U | B |
| --- | --- | --- | --- | --- | --- | --- | --- | --- |
| Cl i | 0.9728 | 0.3569 | 0.3735 | 0.0130 | 0.0152 | 0.0257 | 0.0180 | 1.42 |
| Cl i | 0.5260 | 0.0072 | 0.2556 | 0.0132 | 0.0148 | 0.0263 | 0.0181 | 1.43 |
| Cl i | 0.4859 | 0.5171 | 0.7536 | 0.0136 | 0.0173 | 0.0298 | 0.0202 | 1.60 |
| Cl i | 0.5124 | 0.2298 | 0.5070 | 0.0139 | 0.0156 | 0.0270 | 0.0188 | 1.49 |
| Cl i | 0.9794 | 0.1363 | 0.1254 | 0.0138 | 0.0177 | 0.0277 | 0.0197 | 1.56 |
| Cl i | 0.0075 | 0.1224 | 0.6115 | 0.0137 | 0.0148 | 0.0265 | 0.0183 | 1.45 |
| Cl i | 0.4841 | 0.7432 | 0.9924 | 0.0133 | 0.0159 | 0.0177 | 0.0156 | 1.23 |
| Cl i | 0.0082 | 0.3878 | 0.8695 | 0.0136 | 0.0161 | 0.0185 | 0.0161 | 1.27 |
| V i | 0.2453 | 0.6919 | 0.8058 | 0.0105 | 0.0123 | 0.0171 | 0.0133 | 1.05 |
| Mn i | 0.2469 | 0.4288 | 0.0692 | 0.0119 | 0.0155 | 0.0299 | 0.0191 | 1.51 |
| Fe i | 0.7440 | 0.0520 | 0.4372 | 0.0129 | 0.0135 | 0.0210 | 0.0158 | 1.25 |

| T (K) | Mean U of Cl | Mean U of V | Mean U of Mn | Mean U of Fe |
| --- | --- | --- | --- | --- |
| 0 | 0.0034 | 0.0022 | 0.0029 | 0.0025 |
| 100 | 0.0069 | 0.0050 | 0.0070 | 0.0058 |
| 200 | 0.0124 | 0.0091 | 0.0129 | 0.0107 |
| 300 | 0.0181 | 0.0133 | 0.0191 | 0.0158 |
| 400 | 0.0239 | 0.0175 | 0.0253 | 0.0210 |
| 600 | 0.0357 | 0.0262 | 0.0379 | 0.0313 |
| 900 | 0.0533 | 0.0391 | 0.0567 | 0.0468 |

#### The strongest X-ray line, worked through

For 0 1 1, d = 5.8517 Å, so 2θ = 15.13° and sin θ/λ = 0.0854 per Å. Each element's sum is over its atoms in the calculated cell of 22, and holds their phases and thermal factors.

| Element | f (electrons) | Sum, real part | Imaginary part |
| --- | --- | --- | --- |
| Cl | 15.66 | −1.437 | 0.000 |
| V | 21.02 | −1.980 | 0.000 |
| Mn | 23.15 | −1.966 | 0.000 |
| Fe | 24.21 | −1.972 | 0.000 |

Adding f times each sum gives |F| = 157.4 electrons. The line's strength is |F|² times the number of equivalent reflections, 2, times the Lorentz and polarisation factor (1 + cos²2θ)/(sin²θ·cos θ) = 112.5. Neutrons have the same form without the factor 1 + cos²2θ.

#### Lines

From 2θ = 3.1° to 70°, 165 distinct reflections reach 1% of the strongest for X-rays or for neutrons. These are the 150 strongest. Reflections that overlap are listed apart.

| h k l | d (Å) | 2θ (°) | Equivalents | X-ray F (electrons) | X-ray strength (strongest = 100) | Neutron F (fm) | Neutron strength (strongest = 100) |
| --- | --- | --- | --- | --- | --- | --- | --- |
| 0 0 1 | 12.0836 | 7.31 | 2 | 9.7 | 1.7 | 26.1 | 63.2 |
| 0 1 0 | 6.8766 | 12.86 | 2 | 8.5 | 0.4 | 26.2 | 20.6 |
| 0 1 −1 | 6.1098 | 14.49 | 2 | 35.9 | 5.7 | 11.2 | 3.0 |
| 0 0 2 | 6.0418 | 14.65 | 2 | 33.8 | 4.9 | 10.3 | 2.5 |
| 0 1 1 | 5.8517 | 15.13 | 2 | 157.4 | 100.0 | 24.3 | 12.9 |
| 1 0 −1 | 5.6709 | 15.61 | 2 | 53.3 | 10.7 | 20.2 | 8.4 |
| 1 −1 0 | 5.2703 | 16.81 | 2 | 49.9 | 8.1 | 17.2 | 5.2 |
| 1 0 1 | 4.9392 | 17.94 | 2 | 53.7 | 8.2 | 18.8 | 5.5 |
| 0 1 −2 | 4.6561 | 19.05 | 2 | 57.3 | 8.3 | 17.7 | 4.3 |
| 1 −1 1 | 4.6329 | 19.14 | 2 | 42.8 | 4.6 | 9.5 | 1.2 |
| 1 0 −2 | 4.6278 | 19.16 | 2 | 41.8 | 4.3 | 9.2 | 1.2 |
| 0 1 2 | 4.4300 | 20.03 | 2 | 9.4 | 0.2 | 24.8 | 7.7 |
| −1 1 2 | 4.2290 | 20.99 | 2 | 36.2 | 2.7 | 9.8 | 1.1 |
| 0 0 3 | 4.0279 | 22.05 | 2 | 44.9 | 3.7 | 12.0 | 1.5 |
| 1 1 0 | 3.9320 | 22.60 | 2 | 35.9 | 2.3 | 12.4 | 1.5 |
| 1 1 −1 | 3.9111 | 22.72 | 2 | 34.9 | 2.1 | 6.3 | 0.4 |
| 1 0 2 | 3.8783 | 22.91 | 2 | 39.0 | 2.6 | 7.6 | 0.6 |
| 1 −1 2 | 3.7562 | 23.67 | 2 | 15.8 | 0.4 | 26.8 | 6.5 |
| 1 0 −3 | 3.6277 | 24.52 | 2 | 9.0 | 0.1 | 30.5 | 7.9 |
| 1 1 −2 | 3.5407 | 25.13 | 2 | 19.3 | 0.5 | 23.4 | 4.4 |
| 1 −2 0 | 3.4279 | 25.97 | 2 | 37.8 | 1.9 | 8.9 | 0.6 |
| −1 1 3 | 3.4017 | 26.18 | 2 | 40.8 | 2.2 | 10.3 | 0.8 |
| 0 2 −1 | 3.3516 | 26.57 | 2 | 42.1 | 2.2 | 9.0 | 0.6 |
| 0 2 1 | 3.2642 | 27.30 | 2 | 11.8 | 0.2 | 21.5 | 3.2 |
| 1 −2 1 | 3.2532 | 27.39 | 2 | 9.5 | 0.1 | 30.5 | 6.4 |
| 1 0 3 | 3.0762 | 29.00 | 2 | 23.6 | 0.6 | 19.7 | 2.4 |
| −2 1 1 | 3.0513 | 29.24 | 2 | 105.0 | 11.3 | 2.2 | 0.0 |
| 1 1 −3 | 3.0450 | 29.31 | 2 | 105.2 | 11.3 | 3.4 | 0.1 |
| 1 −1 3 | 3.0308 | 29.45 | 2 | 116.7 | 13.8 | 11.8 | 0.8 |
| 2 −1 0 | 3.0255 | 29.50 | 2 | 11.6 | 0.1 | 21.7 | 2.8 |
| 2 0 −1 | 2.9653 | 30.11 | 2 | 12.9 | 0.2 | 21.8 | 2.7 |
| 2 0 0 | 2.9263 | 30.52 | 2 | 79.1 | 5.9 | 133.2 | 99.5 |
| 0 2 2 | 2.9259 | 30.53 | 2 | 82.0 | 6.3 | 133.5 | 100.0 |
| 1 −2 2 | 2.9165 | 30.63 | 2 | 80.4 | 6.0 | 133.3 | 99.0 |
| 1 0 −4 | 2.8991 | 30.82 | 2 | 81.3 | 6.1 | 134.1 | 99.1 |
| −2 1 2 | 2.8957 | 30.85 | 2 | 14.3 | 0.2 | 20.7 | 2.4 |
| −1 1 4 | 2.7669 | 32.33 | 2 | 16.6 | 0.2 | 23.1 | 2.7 |
| 2 0 1 | 2.7367 | 32.70 | 2 | 9.4 | 0.1 | 22.8 | 2.6 |
| −2 2 1 | 2.6410 | 33.92 | 2 | 5.7 | 0.0 | 25.1 | 2.9 |
| 1 1 −4 | 2.5851 | 34.67 | 2 | 1.0 | 0.0 | 22.3 | 2.2 |
| 0 2 3 | 2.5526 | 35.13 | 2 | 8.9 | 0.1 | 22.4 | 2.2 |
| 1 2 −2 | 2.5389 | 35.32 | 2 | 284.2 | 55.1 | 151.6 | 98.2 |
| −2 2 2 | 2.5283 | 35.48 | 2 | 283.0 | 54.1 | 149.9 | 95.3 |
| 1 0 4 | 2.5113 | 35.73 | 2 | 283.1 | 53.3 | 151.7 | 96.3 |
| 1 −1 4 | 2.4958 | 35.95 | 2 | 1.2 | 0.0 | 23.5 | 2.3 |
| 2 1 0 | 2.4499 | 36.65 | 2 | 8.1 | 0.0 | 23.9 | 2.3 |
| 2 1 −2 | 2.4127 | 37.24 | 2 | 43.7 | 1.2 | 12.5 | 0.6 |
| 1 −3 0 | 2.3803 | 37.76 | 2 | 21.0 | 0.3 | 19.1 | 1.4 |
| 1 2 −3 | 2.3439 | 38.37 | 2 | 11.0 | 0.1 | 31.6 | 3.7 |
| −2 2 3 | 2.3363 | 38.50 | 2 | 9.5 | 0.1 | 22.7 | 1.9 |
| 2 1 1 | 2.3277 | 38.65 | 2 | 80.5 | 3.6 | 8.0 | 0.2 |
| 1 −3 1 | 2.3270 | 38.66 | 2 | 68.4 | 2.6 | 17.0 | 1.0 |
| −1 1 5 | 2.3032 | 39.08 | 2 | 78.2 | 3.3 | 8.8 | 0.3 |
| 1 1 4 | 2.2423 | 40.18 | 2 | 14.4 | 0.1 | 23.1 | 1.8 |
| 2 0 3 | 2.1921 | 41.15 | 2 | 44.7 | 1.0 | 22.5 | 1.6 |
| 0 3 −2 | 2.1797 | 41.39 | 2 | 31.6 | 0.5 | 19.4 | 1.2 |
| 2 1 2 | 2.1506 | 41.98 | 2 | 8.8 | 0.0 | 21.3 | 1.4 |
| 2 −3 0 | 2.1269 | 42.47 | 2 | 50.3 | 1.1 | 23.7 | 1.7 |
| 1 0 5 | 2.1075 | 42.88 | 2 | 7.9 | 0.0 | 28.6 | 2.5 |
| −2 3 2 | 2.0589 | 43.94 | 2 | 0.2 | 0.0 | 28.2 | 2.3 |
| 2 2 −1 | 1.9871 | 45.62 | 2 | 63.3 | 1.5 | 32.6 | 2.9 |
| 2 −1 4 | 1.9858 | 45.65 | 2 | 52.2 | 1.0 | 34.8 | 3.3 |
| −3 2 1 | 1.9775 | 45.85 | 2 | 56.0 | 1.2 | 34.4 | 3.2 |
| 1 3 −1 | 1.9581 | 46.33 | 2 | 124.7 | 5.8 | 41.0 | 4.4 |
| 1 3 0 | 1.9517 | 46.49 | 2 | 14.3 | 0.1 | 21.2 | 1.2 |
| 0 3 3 | 1.9506 | 46.52 | 2 | 48.6 | 0.9 | 27.6 | 2.0 |
| −2 3 3 | 1.9467 | 46.62 | 2 | 126.7 | 5.9 | 42.0 | 4.6 |
| 1 1 5 | 1.9365 | 46.88 | 2 | 116.2 | 4.9 | 33.8 | 2.9 |
| 1 3 −2 | 1.9146 | 47.45 | 2 | 7.2 | 0.0 | 27.8 | 1.9 |
| 0 1 6 | 1.9071 | 47.65 | 2 | 45.9 | 0.7 | 29.5 | 2.2 |
| 1 2 −5 | 1.9005 | 47.82 | 2 | 55.4 | 1.1 | 24.3 | 1.5 |
| −2 2 5 | 1.8972 | 47.91 | 2 | 53.5 | 1.0 | 30.6 | 2.3 |
| 2 2 1 | 1.8970 | 47.92 | 2 | 2.9 | 0.0 | 25.9 | 1.7 |
| 2 2 −3 | 1.8783 | 48.42 | 2 | 35.6 | 0.4 | 26.8 | 1.8 |
| 0 3 −4 | 1.8718 | 48.60 | 2 | 17.6 | 0.1 | 23.8 | 1.4 |
| −3 2 3 | 1.8710 | 48.62 | 2 | 57.4 | 1.1 | 39.9 | 3.9 |
| −3 1 4 | 1.8383 | 49.55 | 2 | 10.0 | 0.0 | 25.1 | 1.5 |
| 1 −1 6 | 1.8107 | 50.35 | 2 | 55.8 | 1.0 | 31.1 | 2.2 |
| −2 3 4 | 1.8091 | 50.40 | 2 | 3.6 | 0.0 | 25.4 | 1.5 |
| 1 −4 0 | 1.7955 | 50.81 | 2 | 218.4 | 14.4 | 137.8 | 42.8 |
| 2 2 2 | 1.7939 | 50.86 | 2 | 220.2 | 14.6 | 138.7 | 43.3 |
| 3 0 −4 | 1.7876 | 51.05 | 2 | 223.5 | 14.9 | 139.6 | 43.6 |
| 3 −2 2 | 1.7859 | 51.10 | 2 | 221.5 | 14.6 | 137.7 | 42.3 |
| −1 2 6 | 1.7776 | 51.36 | 2 | 219.4 | 14.2 | 139.8 | 43.3 |
| 0 2 −6 | 1.7771 | 51.38 | 2 | 221.9 | 14.5 | 141.8 | 44.5 |
| 1 −4 1 | 1.7757 | 51.42 | 2 | 9.5 | 0.0 | 29.1 | 1.9 |
| 2 1 4 | 1.7661 | 51.72 | 2 | 44.1 | 0.6 | 28.4 | 1.8 |
| 3 −3 0 | 1.7568 | 52.01 | 2 | 8.8 | 0.0 | 28.0 | 1.7 |
| −3 3 2 | 1.7435 | 52.44 | 2 | 41.3 | 0.5 | 25.1 | 1.4 |
| 0 0 7 | 1.7262 | 53.00 | 2 | 3.6 | 0.0 | 35.2 | 2.6 |
| 3 1 −3 | 1.7140 | 53.41 | 2 | 96.4 | 2.5 | 20.8 | 0.9 |
| 3 −3 1 | 1.7098 | 53.56 | 2 | 105.7 | 3.0 | 29.9 | 1.9 |
| −2 4 1 | 1.7095 | 53.57 | 2 | 53.5 | 0.8 | 31.5 | 2.0 |
| 3 −1 3 | 1.7064 | 53.67 | 2 | 89.2 | 2.1 | 13.8 | 0.4 |
| 0 3 −5 | 1.7064 | 53.67 | 2 | 102.2 | 2.8 | 29.7 | 1.8 |
| −3 1 5 | 1.7052 | 53.71 | 2 | 98.4 | 2.6 | 22.9 | 1.1 |
| 0 1 −7 | 1.6945 | 54.08 | 2 | 87.0 | 2.0 | 15.0 | 0.5 |
| 1 2 5 | 1.6891 | 54.26 | 2 | 6.6 | 0.0 | 25.9 | 1.4 |
| 2 −2 5 | 1.6840 | 54.44 | 2 | 4.6 | 0.0 | 36.0 | 2.6 |
| 3 0 −5 | 1.6673 | 55.03 | 2 | 6.6 | 0.0 | 28.9 | 1.7 |
| 3 −2 3 | 1.6661 | 55.07 | 2 | 7.4 | 0.0 | 28.2 | 1.6 |
| 2 2 −5 | 1.6476 | 55.75 | 2 | 2.0 | 0.0 | 36.9 | 2.6 |
| 3 0 3 | 1.6464 | 55.79 | 2 | 8.2 | 0.0 | 26.8 | 1.4 |
| −3 2 5 | 1.6432 | 55.91 | 2 | 4.1 | 0.0 | 28.8 | 1.6 |
| 3 −3 2 | 1.6355 | 56.20 | 2 | 5.1 | 0.0 | 25.7 | 1.3 |
| 0 4 −3 | 1.6106 | 57.15 | 2 | 1.8 | 0.0 | 36.6 | 2.5 |
| 3 1 2 | 1.6087 | 57.22 | 2 | 46.2 | 0.5 | 27.2 | 1.4 |
| 0 2 −7 | 1.5747 | 58.57 | 2 | 19.9 | 0.1 | 33.1 | 2.0 |
| 2 −1 6 | 1.5657 | 58.94 | 2 | 11.0 | 0.0 | 27.8 | 1.4 |
| −4 1 1 | 1.5446 | 59.83 | 2 | 82.6 | 1.4 | 12.3 | 0.3 |
| −4 1 2 | 1.5410 | 59.98 | 2 | 2.2 | 0.0 | 27.7 | 1.3 |
| 3 2 −1 | 1.5376 | 60.13 | 2 | 3.7 | 0.0 | 28.8 | 1.4 |
| 2 1 −7 | 1.5349 | 60.25 | 2 | 77.7 | 1.2 | 11.5 | 0.2 |
| 1 4 0 | 1.5341 | 60.28 | 2 | 43.2 | 0.4 | 112.7 | 21.8 |
| −3 4 1 | 1.5324 | 60.36 | 2 | 6.0 | 0.0 | 28.4 | 1.4 |
| 3 2 −2 | 1.5317 | 60.39 | 2 | 40.0 | 0.3 | 112.7 | 21.8 |
| −2 2 7 | 1.5299 | 60.46 | 2 | 42.1 | 0.4 | 32.4 | 1.8 |
| 0 4 −4 | 1.5274 | 60.57 | 2 | 42.9 | 0.4 | 113.0 | 21.8 |
| 3 −4 0 | 1.5267 | 60.60 | 2 | 36.4 | 0.3 | 109.2 | 20.4 |
| −4 2 2 | 1.5257 | 60.65 | 2 | 34.1 | 0.2 | 109.5 | 20.4 |
| −2 4 4 | 1.5255 | 60.66 | 2 | 39.9 | 0.3 | 110.5 | 20.8 |
| 1 −3 6 | 1.5232 | 60.76 | 2 | 40.2 | 0.3 | 37.4 | 2.4 |
| 2 2 −6 | 1.5225 | 60.79 | 2 | 42.4 | 0.4 | 114.2 | 22.2 |
| 3 0 4 | 1.5220 | 60.81 | 2 | 38.5 | 0.3 | 111.3 | 21.0 |
| 1 2 6 | 1.5194 | 60.93 | 2 | 42.9 | 0.4 | 112.7 | 21.5 |
| −3 2 6 | 1.5192 | 60.93 | 2 | 38.4 | 0.3 | 111.5 | 21.0 |
| 2 −2 6 | 1.5154 | 61.10 | 2 | 40.2 | 0.3 | 112.2 | 21.2 |
| 0 0 8 | 1.5105 | 61.32 | 2 | 43.3 | 0.4 | 113.9 | 21.7 |
| 1 4 1 | 1.5049 | 61.57 | 2 | 3.1 | 0.0 | 27.9 | 1.3 |
| 1 1 −8 | 1.4845 | 62.51 | 2 | 34.9 | 0.2 | 31.8 | 1.7 |
| 4 −2 1 | 1.4725 | 63.08 | 2 | 53.6 | 0.5 | 42.8 | 2.9 |
| 4 0 0 | 1.4632 | 63.53 | 2 | 184.3 | 6.2 | 126.6 | 25.5 |
| 0 4 4 | 1.4629 | 63.54 | 2 | 178.6 | 5.8 | 127.1 | 25.7 |
| 4 0 −3 | 1.4596 | 63.71 | 2 | 66.4 | 0.8 | 47.9 | 3.6 |
| 2 −4 4 | 1.4582 | 63.77 | 2 | 181.6 | 6.0 | 127.9 | 25.9 |
| 2 0 −8 | 1.4495 | 64.20 | 2 | 184.5 | 6.1 | 131.6 | 27.1 |
| 3 −3 4 | 1.4457 | 64.39 | 2 | 52.7 | 0.5 | 36.4 | 2.1 |
| 1 −5 0 | 1.4342 | 64.97 | 2 | 10.2 | 0.0 | 29.0 | 1.3 |
| −1 5 1 | 1.4226 | 65.57 | 2 | 108.8 | 2.0 | 54.1 | 4.5 |
| 3 0 −7 | 1.4222 | 65.59 | 2 | 62.4 | 0.7 | 42.5 | 2.7 |
| 2 3 3 | 1.4209 | 65.66 | 2 | 102.6 | 1.8 | 46.8 | 3.3 |
| 4 −1 2 | 1.4207 | 65.67 | 2 | 44.0 | 0.3 | 35.1 | 1.9 |
| −1 3 7 | 1.4103 | 66.21 | 2 | 102.8 | 1.8 | 48.0 | 3.5 |
| 3 −4 3 | 1.3858 | 67.54 | 2 | 52.8 | 0.4 | 36.9 | 2.0 |
| −4 2 5 | 1.3850 | 67.58 | 2 | 9.2 | 0.0 | 30.6 | 1.4 |
| 2 −4 5 | 1.3647 | 68.73 | 2 | 18.0 | 0.0 | 31.7 | 1.4 |
| 4 0 −5 | 1.3616 | 68.90 | 2 | 42.0 | 0.3 | 41.3 | 2.4 |
| 4 −3 2 | 1.3545 | 69.32 | 2 | 43.7 | 0.3 | 38.2 | 2.1 |
| 3 2 3 | 1.3524 | 69.44 | 2 | 48.9 | 0.4 | 35.1 | 1.7 |
| 4 −2 3 | 1.3475 | 69.73 | 2 | 39.9 | 0.2 | 32.9 | 1.5 |

### Limits

As a test, six supercells were drawn from the harmonic phonons' own distribution of displacements, with zero-point motion. This is the rms force that the harmonic constants miss in them, as a share of the whole, at the first of 100, 300 and 600 K where it passes 40%. The test's supercell is smaller than the phonons', and has harmonic constants of its own. A large share need not shift an element's mean frequency much.

| T (K) | All atoms of ordering F2-13 | Cl | V | Mn | Fe |
| --- | --- | --- | --- | --- | --- |
| 600 | 44% | 41% | 46% | 48% | 47% |

| T (K) | All atoms of ordering F2-1 | Cl | V | Mn | Fe |
| --- | --- | --- | --- | --- | --- |
| 600 | 37% | 36% | 35% | 43% | 43% |

Texture, absorption, anomalous scattering and diffuse scattering are left out. Each ordering is periodic, so lines that come only from its order would be weaker, broader or absent in a disordered sample. The neutron pattern is the nuclei's alone, with no magnetic lines. In ordering F2-13 44% of the rms force at 600 K isn't harmonic, so its values at that temperature and above are rough. For Mn in ordering F2-1 43% of the rms force isn't harmonic at 600 K, so that element's motion is rough from there. No separate long-range electric term is added to the phonons, so the splitting of longitudinal from transverse optical modes is missing at Γ and rough near it. Fluorescence from Fe and Mn would raise the background at this wavelength (copper Kα₁).

## Local structure and the atoms' vibrations of polymorph F2

The phonons here are calculated in the learned interatomic potential that was used for the structure search.

Total scattering and X-ray absorption fine structure see distances between atoms, blurred by vibration. Neighbours tend to move together, so the blur is less than their separate motions would give. For two atoms joined by the unit vector d, the mean square relative displacement is σ² = d·U₁·d + d·U₂·d − 2⟨(d·u₁)(d·u₂)⟩, where U is an atom's own mean square displacement and the last term is summed over all the phonons with their phases.

Polymorph F2 is an ensemble of orderings. This covers ordering F2-13 (P1, 44 atoms) and ordering F2-1 (P-1, 22 atoms), which stand for 51% and 49% of its weight at 300 K, each for itself and for any uncalculated orderings that are assigned to it.

### Ordering F2-13

The phonons are the learned potential's, from a supercell of 1716 atoms and a mesh of 10×8×6 wave vectors. Distances are those of its static structure, with no thermal expansion.

#### Near contacts

Each row is a set of contacts that symmetry makes equal, in the first shell of its two elements. Two elements are listed if their shortest distance is within 1.25 times the larger of their nearest-neighbour distances. A shell ends at the widest gap in their distances that begins within 1.35 times the shortest. σ² is in Å². The last column is the share of the two atoms' separate motion at 300 K that their moving together removes.

| Pair | Length (Å) | In the primitive cell | σ² at 20 K | σ² at 100 K | σ² at 200 K | σ² at 300 K | σ² at 450 K | σ² at 600 K | Correlation |
| --- | --- | --- | --- | --- | --- | --- | --- | --- | --- |
| V–Cl | 2.314 | 1 | 0.0026 | 0.0028 | 0.0035 | 0.0046 | 0.0064 | 0.0083 | 83% |
| V–Cl | 2.327 | 1 | 0.0028 | 0.0031 | 0.0040 | 0.0053 | 0.0075 | 0.0097 | 81% |
| V–Cl | 2.332 | 1 | 0.0026 | 0.0027 | 0.0034 | 0.0044 | 0.0061 | 0.0078 | 85% |
| V–Cl | 2.334 | 1 | 0.0027 | 0.0028 | 0.0035 | 0.0045 | 0.0063 | 0.0082 | 84% |
| V–Cl | 2.340 | 1 | 0.0030 | 0.0034 | 0.0047 | 0.0064 | 0.0090 | 0.0118 | 79% |
| V–Cl | 2.343 | 1 | 0.0030 | 0.0034 | 0.0046 | 0.0061 | 0.0087 | 0.0113 | 79% |
| V–Cl | 2.344 | 1 | 0.0031 | 0.0037 | 0.0052 | 0.0071 | 0.0101 | 0.0133 | 76% |
| V–Cl | 2.347 | 1 | 0.0027 | 0.0028 | 0.0035 | 0.0046 | 0.0064 | 0.0082 | 84% |
| V–Cl | 2.349 | 1 | 0.0032 | 0.0037 | 0.0052 | 0.0071 | 0.0102 | 0.0133 | 76% |
| V–Cl | 2.351 | 1 | 0.0027 | 0.0028 | 0.0035 | 0.0045 | 0.0063 | 0.0081 | 84% |
| V–Cl | 2.372 | 1 | 0.0029 | 0.0032 | 0.0042 | 0.0055 | 0.0078 | 0.0101 | 81% |
| V–Cl | 2.381 | 1 | 0.0028 | 0.0030 | 0.0040 | 0.0052 | 0.0073 | 0.0095 | 80% |
| V–Cl | 2.385 | 1 | 0.0028 | 0.0029 | 0.0037 | 0.0049 | 0.0068 | 0.0088 | 82% |
| V–Cl | 2.390 | 1 | 0.0031 | 0.0035 | 0.0048 | 0.0065 | 0.0092 | 0.0120 | 78% |
| V–Cl | 2.391 | 1 | 0.0030 | 0.0033 | 0.0045 | 0.0060 | 0.0085 | 0.0111 | 80% |
| V–Cl | 2.393 | 1 | 0.0031 | 0.0034 | 0.0046 | 0.0061 | 0.0087 | 0.0113 | 79% |
| V–Cl | 2.397 | 1 | 0.0030 | 0.0032 | 0.0043 | 0.0057 | 0.0081 | 0.0105 | 81% |
| V–Cl | 2.398 | 1 | 0.0031 | 0.0035 | 0.0048 | 0.0065 | 0.0093 | 0.0121 | 79% |
| V–Cl | 2.400 | 1 | 0.0031 | 0.0034 | 0.0047 | 0.0063 | 0.0089 | 0.0116 | 79% |
| V–Cl | 2.410 | 1 | 0.0031 | 0.0035 | 0.0047 | 0.0064 | 0.0090 | 0.0118 | 79% |
| V–Cl | 2.431 | 1 | 0.0031 | 0.0033 | 0.0045 | 0.0060 | 0.0084 | 0.0110 | 79% |
| V–Cl | 2.436 | 1 | 0.0031 | 0.0034 | 0.0046 | 0.0062 | 0.0088 | 0.0115 | 78% |
| V–Cl | 2.442 | 1 | 0.0030 | 0.0033 | 0.0043 | 0.0057 | 0.0081 | 0.0105 | 79% |
| V–Cl | 2.445 | 1 | 0.0030 | 0.0033 | 0.0043 | 0.0057 | 0.0080 | 0.0105 | 79% |
| Mn–Cl | 2.442 | 1 | 0.0033 | 0.0036 | 0.0050 | 0.0068 | 0.0098 | 0.0128 | 82% |
| Mn–Cl | 2.443 | 1 | 0.0033 | 0.0037 | 0.0051 | 0.0069 | 0.0098 | 0.0128 | 82% |
| Mn–Cl | 2.444 | 1 | 0.0033 | 0.0037 | 0.0051 | 0.0069 | 0.0099 | 0.0130 | 81% |
| Mn–Cl | 2.446 | 1 | 0.0033 | 0.0037 | 0.0051 | 0.0070 | 0.0100 | 0.0131 | 81% |
| Mn–Cl | 2.448 | 1 | 0.0033 | 0.0037 | 0.0051 | 0.0069 | 0.0098 | 0.0129 | 82% |
| Mn–Cl | 2.451 | 1 | 0.0033 | 0.0037 | 0.0052 | 0.0071 | 0.0101 | 0.0132 | 81% |
| Mn–Cl | 2.458 | 1 | 0.0034 | 0.0037 | 0.0052 | 0.0071 | 0.0101 | 0.0133 | 81% |
| Mn–Cl | 2.459 | 1 | 0.0033 | 0.0037 | 0.0052 | 0.0070 | 0.0100 | 0.0131 | 81% |
| Mn–Cl | 2.504 | 1 | 0.0036 | 0.0042 | 0.0061 | 0.0085 | 0.0122 | 0.0160 | 75% |
| Mn–Cl | 2.504 | 1 | 0.0036 | 0.0042 | 0.0061 | 0.0085 | 0.0122 | 0.0160 | 75% |
| Mn–Cl | 2.511 | 1 | 0.0037 | 0.0043 | 0.0063 | 0.0088 | 0.0127 | 0.0166 | 75% |
| Mn–Cl | 2.512 | 1 | 0.0037 | 0.0043 | 0.0064 | 0.0088 | 0.0127 | 0.0167 | 75% |
| Mn–Cl | 2.519 | 1 | 0.0037 | 0.0043 | 0.0064 | 0.0088 | 0.0127 | 0.0167 | 75% |
| Mn–Cl | 2.523 | 1 | 0.0037 | 0.0044 | 0.0065 | 0.0090 | 0.0130 | 0.0172 | 74% |
| Mn–Cl | 2.527 | 1 | 0.0038 | 0.0045 | 0.0066 | 0.0092 | 0.0133 | 0.0175 | 73% |
| Mn–Cl | 2.529 | 1 | 0.0038 | 0.0045 | 0.0066 | 0.0092 | 0.0133 | 0.0175 | 73% |
| Mn–Cl | 2.582 | 1 | 0.0044 | 0.0057 | 0.0090 | 0.0127 | 0.0185 | 0.0244 | 65% |
| Mn–Cl | 2.588 | 1 | 0.0044 | 0.0055 | 0.0087 | 0.0122 | 0.0179 | 0.0236 | 67% |
| Mn–Cl | 2.588 | 1 | 0.0045 | 0.0058 | 0.0092 | 0.0130 | 0.0190 | 0.0251 | 64% |
| Mn–Cl | 2.593 | 1 | 0.0046 | 0.0059 | 0.0094 | 0.0133 | 0.0195 | 0.0257 | 64% |
| Mn–Cl | 2.595 | 1 | 0.0045 | 0.0057 | 0.0090 | 0.0127 | 0.0185 | 0.0245 | 66% |
| Mn–Cl | 2.596 | 1 | 0.0046 | 0.0060 | 0.0095 | 0.0135 | 0.0198 | 0.0261 | 64% |
| Mn–Cl | 2.603 | 1 | 0.0045 | 0.0058 | 0.0092 | 0.0130 | 0.0190 | 0.0251 | 64% |
| Mn–Cl | 2.604 | 1 | 0.0045 | 0.0058 | 0.0092 | 0.0130 | 0.0190 | 0.0251 | 64% |
| Fe–Cl | 2.336 | 1 | 0.0029 | 0.0031 | 0.0041 | 0.0054 | 0.0076 | 0.0099 | 82% |
| Fe–Cl | 2.340 | 1 | 0.0029 | 0.0032 | 0.0044 | 0.0058 | 0.0082 | 0.0108 | 81% |
| Fe–Cl | 2.340 | 1 | 0.0029 | 0.0031 | 0.0041 | 0.0055 | 0.0077 | 0.0100 | 82% |
| Fe–Cl | 2.341 | 1 | 0.0029 | 0.0031 | 0.0042 | 0.0056 | 0.0078 | 0.0102 | 82% |
| Fe–Cl | 2.344 | 1 | 0.0029 | 0.0032 | 0.0042 | 0.0056 | 0.0079 | 0.0103 | 82% |
| Fe–Cl | 2.347 | 1 | 0.0029 | 0.0032 | 0.0043 | 0.0057 | 0.0081 | 0.0106 | 81% |
| Fe–Cl | 2.349 | 1 | 0.0030 | 0.0033 | 0.0045 | 0.0061 | 0.0086 | 0.0112 | 80% |
| Fe–Cl | 2.352 | 1 | 0.0030 | 0.0033 | 0.0044 | 0.0059 | 0.0084 | 0.0109 | 81% |
| Fe–Cl | 2.352 | 1 | 0.0031 | 0.0036 | 0.0050 | 0.0068 | 0.0097 | 0.0127 | 78% |
| Fe–Cl | 2.353 | 1 | 0.0031 | 0.0035 | 0.0049 | 0.0066 | 0.0094 | 0.0123 | 79% |
| Fe–Cl | 2.358 | 1 | 0.0032 | 0.0037 | 0.0052 | 0.0071 | 0.0101 | 0.0132 | 77% |
| Fe–Cl | 2.360 | 1 | 0.0031 | 0.0034 | 0.0047 | 0.0063 | 0.0090 | 0.0118 | 79% |
| Fe–Cl | 2.362 | 1 | 0.0030 | 0.0033 | 0.0045 | 0.0060 | 0.0085 | 0.0111 | 80% |
| Fe–Cl | 2.395 | 1 | 0.0034 | 0.0039 | 0.0055 | 0.0075 | 0.0108 | 0.0141 | 76% |
| Fe–Cl | 2.400 | 1 | 0.0037 | 0.0045 | 0.0068 | 0.0094 | 0.0136 | 0.0179 | 74% |
| Fe–Cl | 2.401 | 1 | 0.0034 | 0.0039 | 0.0056 | 0.0077 | 0.0110 | 0.0145 | 75% |
| Fe–Cl | 2.402 | 1 | 0.0036 | 0.0044 | 0.0066 | 0.0092 | 0.0134 | 0.0176 | 74% |
| Fe–Cl | 2.407 | 1 | 0.0036 | 0.0043 | 0.0063 | 0.0088 | 0.0127 | 0.0166 | 75% |
| Fe–Cl | 2.412 | 1 | 0.0037 | 0.0045 | 0.0067 | 0.0093 | 0.0135 | 0.0178 | 74% |
| Fe–Cl | 2.433 | 1 | 0.0036 | 0.0042 | 0.0062 | 0.0085 | 0.0123 | 0.0162 | 73% |
| Fe–Cl | 2.463 | 1 | 0.0038 | 0.0045 | 0.0066 | 0.0092 | 0.0133 | 0.0175 | 70% |
| Fe–Cl | 2.466 | 1 | 0.0038 | 0.0046 | 0.0068 | 0.0095 | 0.0137 | 0.0181 | 69% |
| Fe–Cl | 2.469 | 1 | 0.0038 | 0.0046 | 0.0068 | 0.0095 | 0.0138 | 0.0182 | 69% |
| Fe–Cl | 2.469 | 1 | 0.0038 | 0.0046 | 0.0069 | 0.0097 | 0.0140 | 0.0184 | 69% |

Where a shell is narrow, a measurement sees its thermal σ² and the static variance of its lengths added together. By kind, and split at any gap of over 0.2 Å, these are:

| Pair | Contacts in the primitive cell | Mean length (Å) | Static variance (Å²) | Thermal σ² at 20 K (Å²) | At 300 K | Range of lengths (Å) | Range of σ² at 300 K |
| --- | --- | --- | --- | --- | --- | --- | --- |
| V–Cl | 24 | 2.377 | 0.0014 | 0.0029 | 0.0057 | 2.314 to 2.445 | 0.0044 to 0.0071 |
| Mn–Cl | 24 | 2.520 | 0.0036 | 0.0038 | 0.0096 | 2.442 to 2.604 | 0.0068 to 0.0135 |
| Fe–Cl | 24 | 2.385 | 0.0020 | 0.0033 | 0.0074 | 2.336 to 2.469 | 0.0054 to 0.0097 |

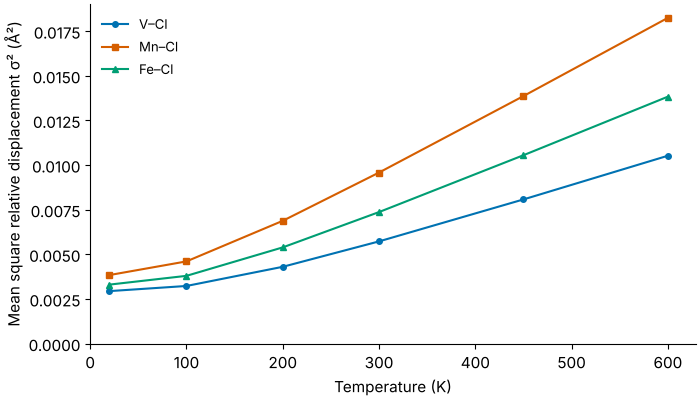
The mean σ² of each kind of near contact in ordering F2-13. A stiff bond has a small value that rises slowly.

#### Pair distribution

Every pair within 13.5 Å adds a Gaussian of variance σ² at its distance. With ρᵢⱼ(r) the pairs of two elements per Å and per atom, each counted from both of its atoms, ρ the atoms per Å³ and w an element's weight, G(r) = Σ wᵢ·wⱼ·ρᵢⱼ(r)/(⟨w⟩²·r) − 4πr·ρ. Here ρ = 1/22.869. For X-rays w is taken as the atomic number, and for neutrons it is the natural element's scattering length in pymatgen's table. That length is negative for Mn and V, whose pairs with the other elements give negative peaks. At 300 K, in 1/Å²:

| r (Å) | X-rays | neutrons |
| --- | --- | --- |
| 1.20 | −0.66 | −0.66 |
| 1.30 | −0.71 | −0.71 |
| 1.40 | −0.77 | −0.77 |
| 1.50 | −0.82 | −0.82 |
| 1.60 | −0.88 | −0.88 |
| 1.70 | −0.93 | −0.93 |
| 1.80 | −0.99 | −0.99 |
| 1.90 | −1.04 | −1.04 |
| 2.00 | −1.10 | −1.10 |
| 2.10 | −1.13 | −1.14 |
| 2.20 | −0.59 | −0.77 |
| 2.30 | 2.41 | 0.88 |
| 2.40 | 4.27 | 0.85 |
| 2.50 | 2.16 | −1.12 |
| 2.60 | 0.05 | −1.79 |
| 2.70 | −0.99 | −1.71 |
| 2.80 | −1.43 | −1.60 |
| 2.90 | −1.58 | −1.59 |
| 3.00 | −1.59 | −1.54 |
| 3.10 | −1.30 | −0.87 |
| 3.20 | −0.37 | 1.10 |
| 3.30 | 0.92 | 3.59 |
| 3.40 | 2.09 | 4.90 |
| 3.50 | 2.65 | 4.66 |
| 3.60 | 2.18 | 3.88 |
| 3.70 | 1.22 | 2.93 |
| 3.80 | 0.13 | 1.52 |
| 3.90 | −0.90 | −0.01 |
| 4.00 | −1.42 | −1.15 |
| 4.10 | −1.21 | −1.72 |
| 4.20 | −0.47 | −1.86 |
| 4.30 | 0.16 | −1.83 |
| 4.40 | 0.11 | −1.76 |
| 4.50 | −0.53 | −1.71 |
| 4.60 | −1.16 | −1.42 |
| 4.70 | −1.42 | −0.84 |
| 4.80 | −1.60 | −0.67 |
| 4.90 | −1.75 | −0.78 |
| 5.00 | −1.73 | −0.67 |
| 5.10 | −1.65 | −0.65 |
| 5.20 | −1.46 | −0.93 |
| 5.30 | −0.81 | −1.27 |
| 5.40 | 0.26 | −1.51 |
| 5.50 | 1.36 | −1.52 |
| 5.60 | 2.17 | −1.31 |
| 5.70 | 2.42 | −0.88 |
| 5.80 | 2.13 | 0.14 |
| 5.90 | 2.06 | 2.16 |
| 6.00 | 2.59 | 4.66 |
| 6.10 | 2.97 | 6.16 |
| 6.20 | 2.29 | 5.51 |
| 6.30 | 0.60 | 3.06 |
| 6.40 | −1.25 | 0.27 |
| 6.50 | −2.51 | −1.71 |
| 6.60 | −3.04 | −2.61 |
| 6.70 | −3.00 | −2.64 |
| 6.80 | −2.54 | −2.05 |
| 6.90 | −1.80 | −1.16 |
| 7.00 | −0.94 | −0.35 |
| 7.10 | −0.16 | 0.01 |
| 7.20 | 0.46 | −0.16 |
| 7.30 | 0.93 | −0.61 |
| 7.40 | 1.27 | −1.02 |
| 7.50 | 1.48 | −1.06 |
| 7.60 | 1.53 | −0.50 |
| 7.70 | 1.44 | 0.57 |
| 7.80 | 1.39 | 1.80 |
| 7.90 | 1.38 | 2.54 |
| 8.00 | 1.25 | 2.26 |

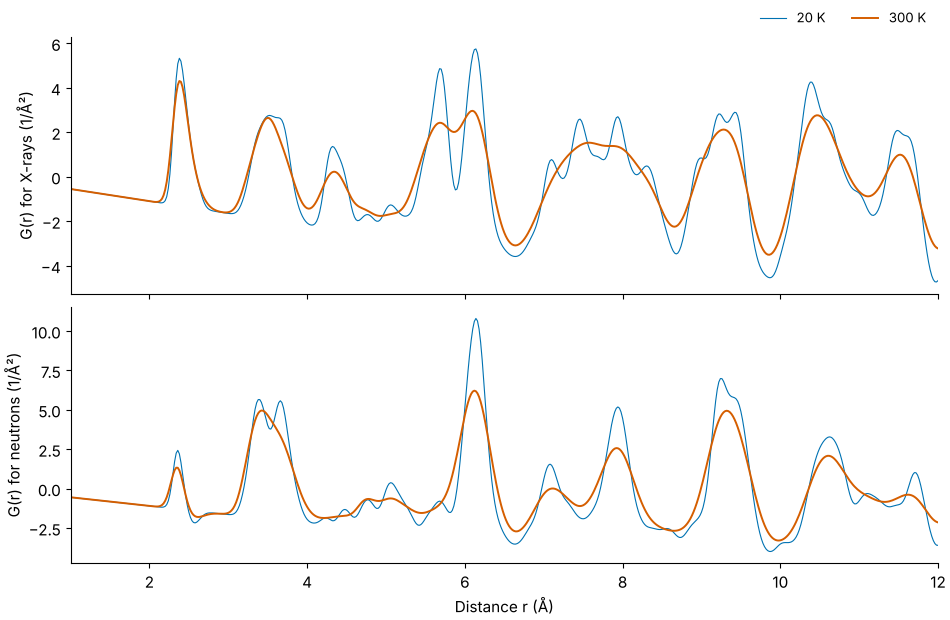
The reduced pair distribution function of ordering F2-13 at 20 and 300 K, weighted for X-rays and for neutrons. The peaks' widths come from harmonic vibration alone, with no instrument's blur.

#### Kinetic energies and isotopes

An atom's kinetic energy K is half of its share of every mode's energy, and its mean force constant is its mass times its mean square angular frequency. K exceeds the classical 3kT/2 by an amount that, when hot, goes as the force constant over the mass, so among one element's sites the stiffest draws the heavy isotopes most. Modes too soft to count elsewhere are given their classical energy here. For a nominal isotope one unit heavier than the element's mean mass m, whether or not it has one, ln β = (K/kT − 3/2)/(m + 1), to first order in the mass. For the first site below at 300 K that is (42.041/25.852 − 1.5)/(35.45 + 1) = 3.46×10⁻³. Between two phases at equilibrium the difference of their 1000 ln β is the vibrational part of the fractionation, per thousand. In the heaviest elements the nucleus's size matters more.

| Element | Atoms | Nearest neighbour (Å) | K at 20 K (meV) | K at 300 K | K at 600 K | Force constant (N/m) | 1000 ln β at 300 K | At 600 K |
| --- | --- | --- | --- | --- | --- | --- | --- | --- |
| Cl | 1 | 2.314 | 17.906 | 42.041 | 79.222 | 94 | 3.46 | 0.88 |
| Cl | 1 | 2.362 | 17.974 | 42.025 | 79.212 | 94 | 3.45 | 0.88 |
| Cl | 1 | 2.327 | 18.228 | 42.153 | 79.280 | 98 | 3.58 | 0.91 |
| Cl | 1 | 2.347 | 17.170 | 41.837 | 79.116 | 88 | 3.25 | 0.83 |
| Cl | 1 | 2.349 | 17.281 | 41.821 | 79.107 | 88 | 3.23 | 0.82 |
| Cl | 1 | 2.372 | 18.087 | 42.108 | 79.256 | 96 | 3.53 | 0.90 |
| Cl | 1 | 2.332 | 17.246 | 41.861 | 79.129 | 89 | 3.27 | 0.83 |
| Cl | 1 | 2.351 | 17.176 | 41.847 | 79.121 | 89 | 3.26 | 0.83 |
| Cl | 1 | 2.358 | 17.618 | 41.929 | 79.163 | 91 | 3.34 | 0.85 |
| Cl | 1 | 2.344 | 17.475 | 41.891 | 79.144 | 90 | 3.30 | 0.84 |
| Cl | 1 | 2.431 | 17.964 | 41.819 | 79.101 | 87 | 3.23 | 0.82 |
| Cl | 1 | 2.442 | 17.719 | 41.740 | 79.060 | 85 | 3.14 | 0.80 |
| Cl | 1 | 2.334 | 17.170 | 41.836 | 79.116 | 88 | 3.25 | 0.83 |
| Cl | 1 | 2.353 | 17.495 | 41.882 | 79.139 | 90 | 3.29 | 0.84 |
| Cl | 1 | 2.436 | 17.975 | 41.815 | 79.099 | 87 | 3.22 | 0.82 |
| Cl | 1 | 2.445 | 17.812 | 41.761 | 79.070 | 86 | 3.17 | 0.80 |
| Cl | 1 | 2.340 | 17.605 | 41.888 | 79.141 | 90 | 3.30 | 0.84 |
| Cl | 1 | 2.349 | 17.488 | 41.846 | 79.119 | 88 | 3.26 | 0.83 |
| Cl | 1 | 2.347 | 17.964 | 42.043 | 79.221 | 94 | 3.46 | 0.88 |
| Cl | 1 | 2.336 | 17.052 | 41.741 | 79.065 | 85 | 3.14 | 0.80 |
| Cl | 1 | 2.340 | 17.282 | 41.828 | 79.111 | 88 | 3.24 | 0.83 |
| Cl | 1 | 2.352 | 17.836 | 41.995 | 79.197 | 93 | 3.41 | 0.87 |
| Cl | 1 | 2.344 | 16.922 | 41.696 | 79.041 | 84 | 3.10 | 0.79 |
| Cl | 1 | 2.340 | 17.013 | 41.731 | 79.060 | 85 | 3.13 | 0.80 |
| Cl | 1 | 2.360 | 17.761 | 41.967 | 79.183 | 92 | 3.38 | 0.86 |
| Cl | 1 | 2.343 | 17.500 | 41.901 | 79.149 | 90 | 3.31 | 0.85 |
| Cl | 1 | 2.463 | 17.534 | 41.648 | 79.012 | 82 | 3.05 | 0.77 |
| Cl | 1 | 2.466 | 17.217 | 41.550 | 78.962 | 79 | 2.94 | 0.75 |
| Cl | 1 | 2.341 | 16.959 | 41.705 | 79.046 | 84 | 3.11 | 0.79 |
| Cl | 1 | 2.352 | 17.468 | 41.886 | 79.141 | 90 | 3.30 | 0.84 |
| Cl | 1 | 2.469 | 17.509 | 41.638 | 79.007 | 82 | 3.03 | 0.77 |
| Cl | 1 | 2.469 | 17.196 | 41.542 | 78.958 | 79 | 2.93 | 0.74 |
| V | 1 | 2.327 | 21.605 | 43.562 | 80.017 | 201 | 3.56 | 0.92 |
| V | 1 | 2.314 | 21.969 | 43.700 | 80.089 | 207 | 3.67 | 0.94 |
| V | 1 | 2.340 | 20.742 | 43.241 | 79.850 | 187 | 3.32 | 0.85 |
| V | 1 | 2.344 | 20.442 | 43.125 | 79.789 | 182 | 3.24 | 0.83 |
| Mn | 1 | 2.442 | 14.286 | 40.991 | 78.680 | 98 | 1.53 | 0.39 |
| Mn | 1 | 2.444 | 14.288 | 40.987 | 78.678 | 98 | 1.53 | 0.39 |
| Mn | 1 | 2.443 | 14.332 | 40.994 | 78.682 | 99 | 1.53 | 0.39 |
| Mn | 1 | 2.446 | 14.315 | 40.988 | 78.679 | 98 | 1.53 | 0.39 |
| Fe | 1 | 2.352 | 16.501 | 41.738 | 79.068 | 135 | 2.01 | 0.51 |
| Fe | 1 | 2.336 | 17.280 | 41.966 | 79.185 | 145 | 2.17 | 0.55 |
| Fe | 1 | 2.340 | 17.321 | 41.983 | 79.194 | 146 | 2.18 | 0.56 |
| Fe | 1 | 2.353 | 16.335 | 41.694 | 79.046 | 133 | 1.98 | 0.51 |

### Ordering F2-1

The phonons are the learned potential's, from a supercell of 1782 atoms and a mesh of 12×10×6 wave vectors. Distances are those of its static structure, with no thermal expansion.

#### Near contacts

Each row is a set of contacts that symmetry makes equal, in the first shell of its two elements. Two elements are listed if their shortest distance is within 1.25 times the larger of their nearest-neighbour distances. A shell ends at the widest gap in their distances that begins within 1.35 times the shortest. σ² is in Å². The last column is the share of the two atoms' separate motion at 300 K that their moving together removes.

| Pair | Length (Å) | In the primitive cell | σ² at 20 K | σ² at 100 K | σ² at 200 K | σ² at 300 K | σ² at 450 K | σ² at 600 K | Correlation |
| --- | --- | --- | --- | --- | --- | --- | --- | --- | --- |
| V–Cl | 2.306 | 2 | 0.0026 | 0.0027 | 0.0034 | 0.0043 | 0.0060 | 0.0077 | 84% |
| V–Cl | 2.332 | 2 | 0.0026 | 0.0027 | 0.0034 | 0.0044 | 0.0060 | 0.0078 | 84% |
| V–Cl | 2.352 | 2 | 0.0026 | 0.0028 | 0.0035 | 0.0045 | 0.0062 | 0.0081 | 84% |
| V–Cl | 2.383 | 2 | 0.0027 | 0.0029 | 0.0037 | 0.0048 | 0.0067 | 0.0086 | 82% |
| V–Cl | 2.443 | 2 | 0.0032 | 0.0035 | 0.0047 | 0.0063 | 0.0090 | 0.0118 | 77% |
| V–Cl | 2.449 | 2 | 0.0030 | 0.0033 | 0.0043 | 0.0058 | 0.0081 | 0.0106 | 78% |
| Mn–Cl | 2.441 | 2 | 0.0032 | 0.0036 | 0.0049 | 0.0066 | 0.0094 | 0.0123 | 82% |
| Mn–Cl | 2.458 | 2 | 0.0033 | 0.0037 | 0.0052 | 0.0070 | 0.0100 | 0.0131 | 81% |
| Mn–Cl | 2.516 | 2 | 0.0037 | 0.0043 | 0.0063 | 0.0087 | 0.0126 | 0.0165 | 75% |
| Mn–Cl | 2.518 | 2 | 0.0037 | 0.0043 | 0.0064 | 0.0088 | 0.0127 | 0.0167 | 73% |
| Mn–Cl | 2.586 | 2 | 0.0044 | 0.0055 | 0.0086 | 0.0121 | 0.0176 | 0.0233 | 66% |
| Mn–Cl | 2.603 | 2 | 0.0045 | 0.0058 | 0.0092 | 0.0131 | 0.0191 | 0.0252 | 64% |
| Fe–Cl | 2.358 | 2 | 0.0031 | 0.0035 | 0.0048 | 0.0064 | 0.0091 | 0.0119 | 79% |
| Fe–Cl | 2.365 | 2 | 0.0031 | 0.0033 | 0.0045 | 0.0060 | 0.0085 | 0.0111 | 80% |
| Fe–Cl | 2.376 | 2 | 0.0032 | 0.0036 | 0.0049 | 0.0067 | 0.0096 | 0.0125 | 77% |
| Fe–Cl | 2.378 | 2 | 0.0032 | 0.0037 | 0.0051 | 0.0070 | 0.0100 | 0.0130 | 77% |
| Fe–Cl | 2.395 | 2 | 0.0034 | 0.0039 | 0.0055 | 0.0075 | 0.0108 | 0.0141 | 76% |
| Fe–Cl | 2.444 | 2 | 0.0037 | 0.0043 | 0.0063 | 0.0087 | 0.0125 | 0.0165 | 72% |

Where a shell is narrow, a measurement sees its thermal σ² and the static variance of its lengths added together. By kind, and split at any gap of over 0.2 Å, these are:

| Pair | Contacts in the primitive cell | Mean length (Å) | Static variance (Å²) | Thermal σ² at 20 K (Å²) | At 300 K | Range of lengths (Å) | Range of σ² at 300 K |
| --- | --- | --- | --- | --- | --- | --- | --- |
| V–Cl | 12 | 2.377 | 0.0029 | 0.0028 | 0.0050 | 2.306 to 2.449 | 0.0043 to 0.0063 |
| Mn–Cl | 12 | 2.520 | 0.0036 | 0.0038 | 0.0094 | 2.441 to 2.603 | 0.0066 to 0.0131 |
| Fe–Cl | 12 | 2.386 | 0.0008 | 0.0033 | 0.0070 | 2.358 to 2.444 | 0.0060 to 0.0087 |

#### Pair distribution

Every pair within 13.5 Å adds a Gaussian of variance σ² at its distance. With ρᵢⱼ(r) the pairs of two elements per Å and per atom, each counted from both of its atoms, ρ the atoms per Å³ and w an element's weight, G(r) = Σ wᵢ·wⱼ·ρᵢⱼ(r)/(⟨w⟩²·r) − 4πr·ρ. Here ρ = 1/22.905. For X-rays w is taken as the atomic number, and for neutrons it is the natural element's scattering length in pymatgen's table. That length is negative for Mn and V, whose pairs with the other elements give negative peaks. At 300 K, in 1/Å²:

| r (Å) | X-rays | neutrons |
| --- | --- | --- |
| 1.20 | −0.66 | −0.66 |
| 1.30 | −0.71 | −0.71 |
| 1.40 | −0.77 | −0.77 |
| 1.50 | −0.82 | −0.82 |
| 1.60 | −0.88 | −0.88 |
| 1.70 | −0.93 | −0.93 |
| 1.80 | −0.99 | −0.99 |
| 1.90 | −1.04 | −1.04 |
| 2.00 | −1.10 | −1.10 |
| 2.10 | −1.14 | −1.14 |
| 2.20 | −0.64 | −0.87 |
| 2.30 | 2.40 | 0.75 |
| 2.40 | 4.33 | 1.20 |
| 2.50 | 2.22 | −1.10 |
| 2.60 | 0.03 | −1.90 |
| 2.70 | −1.00 | −1.73 |
| 2.80 | −1.43 | −1.60 |
| 2.90 | −1.57 | −1.59 |
| 3.00 | −1.59 | −1.54 |
| 3.10 | −1.30 | −0.86 |
| 3.20 | −0.38 | 1.09 |
| 3.30 | 0.87 | 3.54 |
| 3.40 | 2.04 | 5.00 |
| 3.50 | 2.67 | 5.03 |
| 3.60 | 2.19 | 4.22 |
| 3.70 | 1.22 | 3.09 |
| 3.80 | 0.14 | 1.62 |
| 3.90 | −0.89 | 0.06 |
| 4.00 | −1.41 | −1.11 |
| 4.10 | −1.23 | −1.66 |
| 4.20 | −0.49 | −1.74 |
| 4.30 | 0.16 | −1.67 |
| 4.40 | 0.12 | −1.70 |
| 4.50 | −0.51 | −1.82 |
| 4.60 | −1.15 | −1.58 |
| 4.70 | −1.39 | −0.88 |
| 4.80 | −1.58 | −0.65 |
| 4.90 | −1.77 | −0.82 |
| 5.00 | −1.75 | −0.73 |
| 5.10 | −1.68 | −0.70 |
| 5.20 | −1.50 | −0.98 |
| 5.30 | −0.83 | −1.21 |
| 5.40 | 0.31 | −1.20 |
| 5.50 | 1.41 | −1.18 |
| 5.60 | 2.18 | −1.34 |
| 5.70 | 2.40 | −1.23 |
| 5.80 | 2.07 | −0.22 |
| 5.90 | 2.00 | 1.90 |
| 6.00 | 2.60 | 4.52 |
| 6.10 | 3.04 | 6.17 |
| 6.20 | 2.36 | 5.61 |
| 6.30 | 0.63 | 3.14 |
| 6.40 | −1.24 | 0.32 |
| 6.50 | −2.51 | −1.67 |
| 6.60 | −3.04 | −2.59 |
| 6.70 | −3.00 | −2.65 |
| 6.80 | −2.54 | −2.10 |
| 6.90 | −1.79 | −1.25 |
| 7.00 | −0.95 | −0.47 |
| 7.10 | −0.19 | −0.12 |
| 7.20 | 0.43 | −0.24 |
| 7.30 | 0.92 | −0.61 |
| 7.40 | 1.27 | −0.96 |
| 7.50 | 1.47 | −0.98 |
| 7.60 | 1.52 | −0.44 |
| 7.70 | 1.45 | 0.56 |
| 7.80 | 1.38 | 1.68 |
| 7.90 | 1.34 | 2.36 |
| 8.00 | 1.22 | 2.15 |

#### Kinetic energies and isotopes

An atom's kinetic energy K is half of its share of every mode's energy, and its mean force constant is its mass times its mean square angular frequency. K exceeds the classical 3kT/2 by an amount that, when hot, goes as the force constant over the mass, so among one element's sites the stiffest draws the heavy isotopes most. Modes too soft to count elsewhere are given their classical energy here. For a nominal isotope one unit heavier than the element's mean mass m, whether or not it has one, ln β = (K/kT − 3/2)/(m + 1), to first order in the mass. For the first site below at 300 K that is (42.058/25.852 − 1.5)/(35.45 + 1) = 3.48×10⁻³. Between two phases at equilibrium the difference of their 1000 ln β is the vibrational part of the fractionation, per thousand. In the heaviest elements the nucleus's size matters more.

| Element | Atoms | Nearest neighbour (Å) | K at 20 K (meV) | K at 300 K | K at 600 K | Force constant (N/m) | 1000 ln β at 300 K | At 600 K |
| --- | --- | --- | --- | --- | --- | --- | --- | --- |
| Cl | 2 | 2.306 | 17.926 | 42.058 | 79.232 | 95 | 3.48 | 0.89 |
| Cl | 2 | 2.365 | 17.980 | 42.025 | 79.212 | 94 | 3.45 | 0.88 |
| Cl | 2 | 2.352 | 17.248 | 41.874 | 79.135 | 89 | 3.29 | 0.84 |
| Cl | 2 | 2.358 | 17.196 | 41.750 | 79.069 | 86 | 3.15 | 0.80 |
| Cl | 2 | 2.332 | 17.273 | 41.864 | 79.130 | 89 | 3.28 | 0.84 |
| Cl | 2 | 2.376 | 17.399 | 41.815 | 79.102 | 87 | 3.22 | 0.82 |
| Cl | 2 | 2.443 | 18.005 | 41.820 | 79.101 | 87 | 3.23 | 0.82 |
| Cl | 2 | 2.449 | 17.828 | 41.764 | 79.072 | 86 | 3.17 | 0.80 |
| V | 2 | 2.306 | 22.062 | 43.739 | 80.109 | 208 | 3.69 | 0.95 |
| Mn | 2 | 2.441 | 14.320 | 40.990 | 78.680 | 98 | 1.53 | 0.39 |
| Fe | 2 | 2.358 | 16.767 | 41.784 | 79.091 | 137 | 2.05 | 0.52 |

### Limits

As a test, six supercells were drawn from the harmonic phonons' own distribution of displacements, with zero-point motion. This is the rms force that the harmonic constants miss in them, as a share of the whole, at the first of 100, 300 and 600 K where it passes 40%. The test's supercell is smaller than the phonons', and has harmonic constants of its own. A large share need not shift an element's mean frequency much.

| T (K) | All atoms of ordering F2-13 | Cl | V | Mn | Fe |
| --- | --- | --- | --- | --- | --- |
| 600 | 44% | 41% | 46% | 48% | 47% |

| T (K) | All atoms of ordering F2-1 | Cl | V | Mn | Fe |
| --- | --- | --- | --- | --- | --- |
| 600 | 37% | 36% | 35% | 43% | 43% |

The motion is harmonic, so the peaks are symmetric. These values have no error bar of their own. The potential has no spins, so magnetic order, its heat capacity and its coupling to the lattice are left out. In ordering F2-13 44% of the rms force at 600 K isn't harmonic, so its values at that temperature and above are rough. For Mn in ordering F2-1 43% of the rms force isn't harmonic at 600 K, so that element's motion is rough from there. No separate long-range electric term is added to the phonons, so the splitting of longitudinal from transverse optical modes is missing at Γ and rough near it.

## Thermoelectric transport

The bands are VASP's, in r²SCAN, with a Hubbard U where the polymorph has one.

### Thermoelectric transport in MnVFeCl8 (F2)

The values are means over the orderings F2-1 (49%) and F2-13 (51%), by the shares that they stand for at 300 K. Each is treated as a perfect crystal, so the scattering by disorder among them is left out. The bands, and any rates of scattering, are those of the calculation of the carriers.

### Ordering F2-1

#### From the bands alone

The Seebeck coefficient S is the mean entropy that a carrier takes with it, over its charge. It depends on how the time between collisions changes with energy, and not on its size, so with few carriers, all of one kind, the bands nearly settle it. Rigid bands are filled to each doping. Two simple models show how much it hangs on the scattering: one time for all carriers, and a rate in proportion to the density of states, as sound waves give. σ/τ is the conductivity for each second of that one time. A mean S is tr(σS)/tr σ, in which each direction counts by its conductivity, so off-diagonal terms can put it outside the three entries shown. The second model's rate can turn the sign of S, which is that model's doing and no prediction. Where heat excites about as many carriers as the doping gives, electrons and holes cancel in S, which then hangs on the gap and on the ratio of their times.

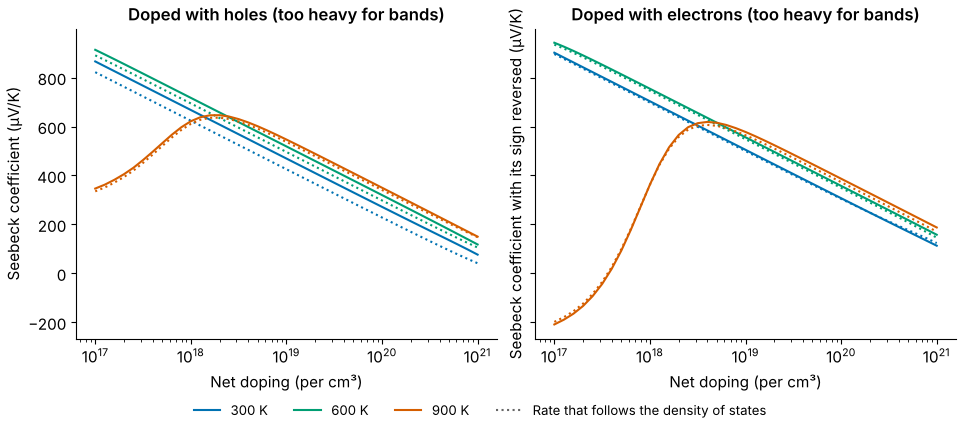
The Seebeck coefficient of ordering F2-1 of MnVFeCl8 (F2) from its bands alone, for grains side by side. Solid lines give every carrier the same time between collisions, and dotted ones a rate of scattering in proportion to the density of states. Where the carriers are too heavy for bands, the values are only formal.

With holes, which are too heavy for band transport, so that these are formal values, BoltzTraP2's sums give the following, with S in μV/K:

| T (K) | Net doping per cm³ | Fermi level into the band (eV) | S xx | S yy | S zz | Mean S | Mean S in the second model | σ/τ (S/(m s)) |
| --- | --- | --- | --- | --- | --- | --- | --- | --- |
| 300 | 10¹⁷ | −0.211 | +861 | +872 | +806 | +866 | +822 | 2.60×10¹⁴ |
| 300 | 3×10¹⁷ | −0.183 | +766 | +777 | +711 | +771 | +727 | 7.79×10¹⁴ |
| 300 | 10¹⁸ | −0.152 | +662 | +673 | +607 | +668 | +624 | 2.60×10¹⁵ |
| 300 | 3×10¹⁸ | −0.123 | +567 | +579 | +513 | +573 | +529 | 7.78×10¹⁵ |
| 300 | 10¹⁹ | −0.092 | +464 | +475 | +409 | +469 | +425 | 2.59×10¹⁶ |
| 300 | 3×10¹⁹ | −0.063 | +369 | +380 | +315 | +375 | +331 | 7.69×10¹⁶ |
| 300 | 10²⁰ | −0.030 | +265 | +277 | +213 | +272 | +228 | 2.49×10¹⁷ |
| 300 | 3×10²⁰ | +0.003 | +171 | +184 | +126 | +179 | +136 | 6.87×10¹⁷ |
| 300 | 10²¹ | +0.048 | +64 | +81 | +51 | +77 | +41 | 1.73×10¹⁸ |
| 600 | 10¹⁷ | −0.476 | +898 | +918 | +897 | +913 | +891 | 1.45×10¹⁴ |
| 600 | 3×10¹⁷ | −0.419 | +810 | +824 | +804 | +821 | +798 | 4.35×10¹⁴ |
| 600 | 10¹⁸ | −0.357 | +707 | +720 | +700 | +717 | +694 | 1.45×10¹⁵ |
| 600 | 3×10¹⁸ | −0.300 | +613 | +626 | +606 | +623 | +600 | 4.34×10¹⁵ |
| 600 | 10¹⁹ | −0.238 | +509 | +522 | +502 | +519 | +496 | 1.44×10¹⁶ |
| 600 | 3×10¹⁹ | −0.180 | +414 | +427 | +408 | +424 | +401 | 4.31×10¹⁶ |
| 600 | 10²⁰ | −0.117 | +310 | +323 | +306 | +320 | +298 | 1.41×10¹⁷ |
| 600 | 3×10²⁰ | −0.056 | +214 | +228 | +215 | +225 | +204 | 3.98×10¹⁷ |
| 600 | 10²¹ | +0.020 | +105 | +121 | +126 | +118 | +106 | 1.08×10¹⁸ |
| 900 | 10¹⁷ | −0.626 | −208 | +720 | +379 | +347 | +335 | 7.07×10¹⁴ |
| 900 | 3×10¹⁷ | −0.610 | −53 | +730 | +487 | +456 | +445 | 7.91×10¹⁴ |
| 900 | 10¹⁸ | −0.562 | +349 | +717 | +646 | +622 | +611 | 1.26×10¹⁵ |
| 900 | 3×10¹⁸ | −0.487 | +572 | +649 | +653 | +633 | +623 | 3.10×10¹⁵ |
| 900 | 10¹⁹ | −0.395 | +532 | +550 | +566 | +547 | +537 | 1.00×10¹⁶ |
| 900 | 3×10¹⁹ | −0.310 | +444 | +455 | +474 | +454 | +444 | 2.99×10¹⁶ |
| 900 | 10²⁰ | −0.215 | +340 | +351 | +371 | +350 | +341 | 9.80×10¹⁶ |
| 900 | 3×10²⁰ | −0.126 | +245 | +256 | +280 | +255 | +247 | 2.82×10¹⁷ |
| 900 | 10²¹ | −0.019 | +140 | +151 | +190 | +150 | +148 | 8.09×10¹⁷ |

With four different tenths of the k-points left out of the fit, the mean S at 300 K and 10¹⁹ holes per cm³ is +469.2, +469.3, +469.2 and +469.0.

With electrons, which are too heavy for band transport, so that these are formal values, BoltzTraP2's sums give the following, with S in μV/K:

| T (K) | Net doping per cm³ | Fermi level into the band (eV) | S xx | S yy | S zz | Mean S | Mean S in the second model | σ/τ (S/(m s)) |
| --- | --- | --- | --- | --- | --- | --- | --- | --- |
| 300 | 10¹⁷ | −0.228 | −907 | −859 | −955 | −902 | −896 | 1.01×10¹⁴ |
| 300 | 3×10¹⁷ | −0.200 | −812 | −765 | −861 | −807 | −802 | 3.04×10¹⁴ |
| 300 | 10¹⁸ | −0.169 | −709 | −661 | −757 | −703 | −698 | 1.01×10¹⁵ |
| 300 | 3×10¹⁸ | −0.140 | −614 | −566 | −662 | −609 | −603 | 3.04×10¹⁵ |
| 300 | 10¹⁹ | −0.109 | −510 | −463 | −559 | −505 | −500 | 1.01×10¹⁶ |
| 300 | 3×10¹⁹ | −0.080 | −416 | −368 | −464 | −410 | −406 | 3.01×10¹⁶ |
| 300 | 10²⁰ | −0.048 | −312 | −265 | −361 | −307 | −304 | 9.80×10¹⁶ |
| 300 | 3×10²⁰ | −0.017 | −218 | −172 | −267 | −214 | −216 | 2.75×10¹⁷ |
| 300 | 10²¹ | +0.025 | −116 | −79 | −168 | −113 | −124 | 7.55×10¹⁷ |
| 600 | 10¹⁷ | −0.499 | −949 | −873 | −996 | −942 | −935 | 6.36×10¹³ |
| 600 | 3×10¹⁷ | −0.442 | −857 | −847 | −914 | −857 | −849 | 1.90×10¹⁴ |
| 600 | 10¹⁸ | −0.380 | −754 | −751 | −812 | −754 | −747 | 6.32×10¹⁴ |
| 600 | 3×10¹⁸ | −0.323 | −659 | −657 | −717 | −660 | −652 | 1.90×10¹⁵ |
| 600 | 10¹⁹ | −0.261 | −555 | −554 | −614 | −556 | −548 | 6.31×10¹⁵ |
| 600 | 3×10¹⁹ | −0.204 | −461 | −459 | −519 | −461 | −453 | 1.89×10¹⁶ |
| 600 | 10²⁰ | −0.141 | −357 | −357 | −415 | −358 | −349 | 6.22×10¹⁶ |
| 600 | 3×10²⁰ | −0.081 | −261 | −265 | −320 | −263 | −254 | 1.80×10¹⁷ |
| 600 | 10²¹ | −0.008 | −155 | −172 | −215 | −158 | −146 | 5.36×10¹⁷ |
| 900 | 10¹⁷ | −0.656 | −349 | +698 | +240 | +209 | +198 | 6.54×10¹⁴ |
| 900 | 3×10¹⁷ | −0.640 | −462 | +658 | +84 | +56 | +47 | 6.32×10¹⁴ |
| 900 | 10¹⁸ | −0.591 | −641 | +400 | −359 | −363 | −362 | 7.35×10¹⁴ |
| 900 | 3×10¹⁸ | −0.517 | −663 | −262 | −641 | −611 | −600 | 1.51×10¹⁵ |
| 900 | 10¹⁹ | −0.425 | −580 | −547 | −616 | −578 | −564 | 4.74×10¹⁵ |
| 900 | 3×10¹⁹ | −0.340 | −488 | −501 | −529 | −490 | −476 | 1.41×10¹⁶ |
| 900 | 10²⁰ | −0.245 | −384 | −403 | −425 | −387 | −373 | 4.65×10¹⁶ |
| 900 | 3×10²⁰ | −0.157 | −289 | −310 | −330 | −292 | −277 | 1.36×10¹⁷ |
| 900 | 10²¹ | −0.053 | −184 | −211 | −222 | −188 | −171 | 4.17×10¹⁷ |

With four different tenths of the k-points left out of the fit, the mean S at 300 K and 10¹⁹ electrons per cm³ is −504.6, −504.8, −504.6 and −504.7.

### Ordering F2-13

#### From the bands alone

The Seebeck coefficient S is the mean entropy that a carrier takes with it, over its charge. It depends on how the time between collisions changes with energy, and not on its size, so with few carriers, all of one kind, the bands nearly settle it. Rigid bands are filled to each doping. Two simple models show how much it hangs on the scattering: one time for all carriers, and a rate in proportion to the density of states, as sound waves give. σ/τ is the conductivity for each second of that one time. A mean S is tr(σS)/tr σ, in which each direction counts by its conductivity, so off-diagonal terms can put it outside the three entries shown. The second model's rate can turn the sign of S, which is that model's doing and no prediction. Where heat excites about as many carriers as the doping gives, electrons and holes cancel in S, which then hangs on the gap and on the ratio of their times.

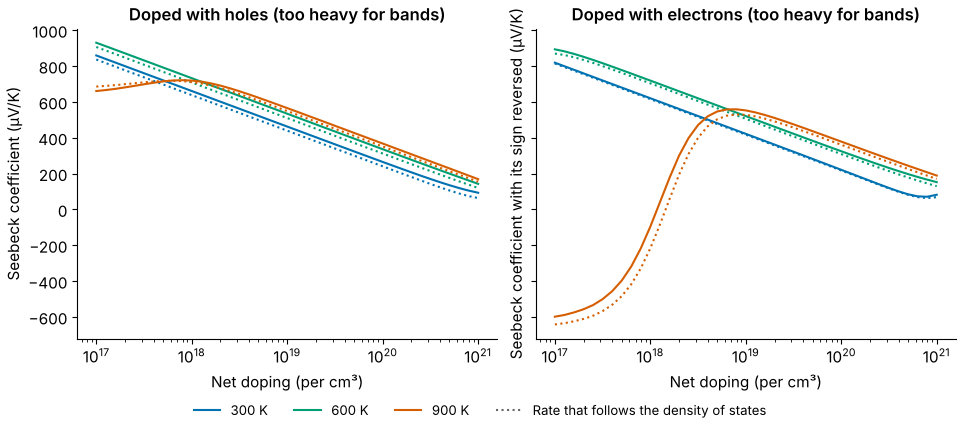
The Seebeck coefficient of ordering F2-13 of MnVFeCl8 (F2) from its bands alone, for grains side by side. Solid lines give every carrier the same time between collisions, and dotted ones a rate of scattering in proportion to the density of states. Where the carriers are too heavy for bands, the values are only formal.

With holes, which are too heavy for band transport, so that these are formal values, BoltzTraP2's sums give the following, with S in μV/K:

| T (K) | Net doping per cm³ | Fermi level into the band (eV) | S xx | S yy | S zz | Mean S | Mean S in the second model | σ/τ (S/(m s)) |
| --- | --- | --- | --- | --- | --- | --- | --- | --- |
| 300 | 10¹⁷ | −0.219 | +847 | +908 | +870 | +859 | +836 | 1.37×10¹⁴ |
| 300 | 3×10¹⁷ | −0.191 | +752 | +813 | +775 | +764 | +741 | 4.12×10¹⁴ |
| 300 | 10¹⁸ | −0.160 | +648 | +709 | +672 | +660 | +638 | 1.37×10¹⁵ |
| 300 | 3×10¹⁸ | −0.131 | +553 | +615 | +577 | +566 | +543 | 4.12×10¹⁵ |
| 300 | 10¹⁹ | −0.100 | +450 | +511 | +473 | +462 | +439 | 1.37×10¹⁶ |
| 300 | 3×10¹⁹ | −0.071 | +355 | +416 | +380 | +368 | +344 | 4.06×10¹⁶ |
| 300 | 10²⁰ | −0.038 | +251 | +313 | +279 | +265 | +240 | 1.30×10¹⁷ |
| 300 | 3×10²⁰ | −0.005 | +158 | +220 | +193 | +174 | +147 | 3.50×10¹⁷ |
| 300 | 10²¹ | +0.042 | +73 | +128 | +120 | +93 | +63 | 8.41×10¹⁷ |
| 600 | 10¹⁷ | −0.484 | +916 | +964 | +942 | +930 | +906 | 8.03×10¹³ |
| 600 | 3×10¹⁷ | −0.427 | +821 | +870 | +849 | +836 | +812 | 2.41×10¹⁴ |
| 600 | 10¹⁸ | −0.365 | +718 | +766 | +745 | +732 | +708 | 8.01×10¹⁴ |
| 600 | 3×10¹⁸ | −0.308 | +623 | +672 | +651 | +637 | +613 | 2.40×10¹⁵ |
| 600 | 10¹⁹ | −0.245 | +519 | +568 | +547 | +534 | +510 | 8.00×10¹⁵ |
| 600 | 3×10¹⁹ | −0.188 | +425 | +473 | +452 | +439 | +415 | 2.39×10¹⁶ |
| 600 | 10²⁰ | −0.125 | +321 | +369 | +349 | +336 | +312 | 7.81×10¹⁶ |
| 600 | 3×10²⁰ | −0.064 | +228 | +275 | +255 | +242 | +218 | 2.23×10¹⁷ |
| 600 | 10²¹ | +0.011 | +129 | +170 | +153 | +143 | +120 | 6.37×10¹⁷ |
| 900 | 10¹⁷ | −0.641 | +691 | +717 | +511 | +660 | +685 | 3.10×10¹⁴ |
| 900 | 3×10¹⁷ | −0.623 | +712 | +743 | +592 | +696 | +708 | 3.74×10¹⁴ |
| 900 | 10¹⁸ | −0.574 | +714 | +752 | +694 | +719 | +711 | 6.76×10¹⁴ |
| 900 | 3×10¹⁸ | −0.499 | +651 | +690 | +670 | +663 | +648 | 1.75×10¹⁵ |
| 900 | 10¹⁹ | −0.407 | +552 | +592 | +577 | +565 | +549 | 5.69×10¹⁵ |
| 900 | 3×10¹⁹ | −0.321 | +458 | +497 | +483 | +471 | +454 | 1.70×10¹⁶ |
| 900 | 10²⁰ | −0.227 | +354 | +393 | +380 | +367 | +351 | 5.59×10¹⁶ |
| 900 | 3×10²⁰ | −0.138 | +259 | +298 | +285 | +273 | +257 | 1.62×10¹⁷ |
| 900 | 10²¹ | −0.032 | +155 | +193 | +181 | +169 | +155 | 4.83×10¹⁷ |

With four different tenths of the k-points left out of the fit, the mean S at 300 K and 10¹⁹ holes per cm³ is +461.6, +461.6, +461.3 and +462.6.

With electrons, which are too heavy for band transport, so that these are formal values, BoltzTraP2's sums give the following, with S in μV/K:

| T (K) | Net doping per cm³ | Fermi level into the band (eV) | S xx | S yy | S zz | Mean S | Mean S in the second model | σ/τ (S/(m s)) |
| --- | --- | --- | --- | --- | --- | --- | --- | --- |
| 300 | 10¹⁷ | −0.224 | −804 | −882 | −829 | −819 | −814 | 2.42×10¹³ |
| 300 | 3×10¹⁷ | −0.195 | −710 | −787 | −735 | −724 | −719 | 7.26×10¹³ |
| 300 | 10¹⁸ | −0.164 | −606 | −683 | −631 | −620 | −615 | 2.42×10¹⁴ |
| 300 | 3×10¹⁸ | −0.136 | −511 | −589 | −536 | −525 | −521 | 7.24×10¹⁴ |
| 300 | 10¹⁹ | −0.104 | −407 | −485 | −433 | −422 | −417 | 2.40×10¹⁵ |
| 300 | 3×10¹⁹ | −0.075 | −311 | −392 | −338 | −326 | −322 | 7.05×10¹⁵ |
| 300 | 10²⁰ | −0.042 | −203 | −294 | −234 | −221 | −217 | 2.19×10¹⁶ |
| 300 | 3×10²⁰ | −0.009 | −97 | −218 | −144 | −124 | −122 | 5.32×10¹⁶ |
| 300 | 10²¹ | +0.047 | +5 | −170 | −124 | −82 | −68 | 9.24×10¹⁶ |
| 600 | 10¹⁷ | −0.485 | −850 | −950 | −925 | −893 | −869 | 1.19×10¹³ |
| 600 | 3×10¹⁷ | −0.429 | −782 | −889 | −841 | −820 | −804 | 3.55×10¹³ |
| 600 | 10¹⁸ | −0.366 | −682 | −789 | −738 | −719 | −703 | 1.18×10¹⁴ |
| 600 | 3×10¹⁸ | −0.310 | −588 | −694 | −644 | −624 | −609 | 3.54×10¹⁴ |
| 600 | 10¹⁹ | −0.247 | −484 | −591 | −540 | −521 | −505 | 1.18×10¹⁵ |
| 600 | 3×10¹⁹ | −0.190 | −389 | −496 | −446 | −426 | −411 | 3.50×10¹⁵ |
| 600 | 10²⁰ | −0.126 | −286 | −394 | −344 | −324 | −308 | 1.13×10¹⁶ |
| 600 | 3×10²⁰ | −0.065 | −195 | −301 | −255 | −235 | −218 | 3.15×10¹⁶ |
| 600 | 10²¹ | +0.011 | −113 | −200 | −166 | −152 | −130 | 8.52×10¹⁶ |
| 900 | 10¹⁷ | −0.647 | +648 | +668 | +394 | +599 | +642 | 2.61×10¹⁴ |
| 900 | 3×10¹⁷ | −0.630 | +582 | +593 | +250 | +509 | +574 | 2.27×10¹⁴ |
| 900 | 10¹⁸ | −0.580 | +231 | +205 | −215 | +96 | +217 | 1.85×10¹⁴ |
| 900 | 3×10¹⁸ | −0.505 | −371 | −432 | −571 | −458 | −382 | 2.73×10¹⁴ |
| 900 | 10¹⁹ | −0.413 | −522 | −587 | −569 | −552 | −527 | 7.87×10¹⁴ |
| 900 | 3×10¹⁹ | −0.328 | −456 | −521 | −484 | −479 | −460 | 2.32×10¹⁵ |
| 900 | 10²⁰ | −0.234 | −357 | −421 | −382 | −378 | −361 | 7.61×10¹⁵ |
| 900 | 3×10²⁰ | −0.145 | −266 | −326 | −289 | −286 | −268 | 2.20×10¹⁶ |
| 900 | 10²¹ | −0.042 | −175 | −222 | −187 | −189 | −170 | 6.50×10¹⁶ |

With four different tenths of the k-points left out of the fit, the mean S at 300 K and 10¹⁹ electrons per cm³ is −421.5, −421.1, −421.0 and −421.4.

#### Limits

The error bar on a Seebeck coefficient from the bands alone is its largest change when a tenth of the k-points is left out of the fit. That covers the sampling alone, and not the functional or the model. Two of the electrons' bands meet within 0.1 eV of the edge. The series rounds such a crossing, which can move the mass by more than its error bar. U − J is 1.5 eV on V d, as fixed by matching half of HSE06's gap in this compound; 1.7 eV on Mn d, as fixed by matching HSE06's moment in this compound; 2.5 eV on Fe d, as fixed by matching HSE06's moment in this compound. For F2-1: The moments were started opposed, as in the lowest of the calculated orders, and the cell ended with 4.0 μB. That state is kept at every temperature. That parts the two spins' edges by 998 meV for holes and over 1.2 eV for electrons. For F2-13: The moments were started parallel, which needn't be the lowest order, and the cell ended with 48.0 μB. That state is kept at every temperature. That parts the two spins' edges by 988 meV for holes and 136 meV for electrons. So these orderings differ in spin order too, which may cause some of the differences between their values. Once heat disorders the moments both spins would count alike, which can double a band's effective density of states and add up to (k/e) ln 2 to the size of its Seebeck coefficient. Any open shell's filling is the one in which the run settled, and wasn't compared with others. No power factor is given. Moments that heat has disordered would scatter the carriers and change their bands, which this calculation leaves out. The holes are so heavy that they may hop, and the Seebeck coefficient of a band then doesn't apply. The electrons are so heavy that they may hop, and the Seebeck coefficient of a band then doesn't apply. The bands are taken as rigid, and as they are at 0 K. Whether the crystal can be doped so far, or survives these temperatures, isn't decided here.

Further known sources of error: the electrons' incomplete convergence.
